# Simulated properties of Sn5PbCO4, polymorph S52 (part 2 of 2)

The nominal charges in Sn5PbCO4 are Sn +2, Pb +2, C -4 and O -2. A structure search gave the polymorphs and their orderings their names. “The learned potential” is the interatomic potential of that search. PET-MAD and PET-OMat are open learned potentials, and are named wherever they're used. Our DFT code, like VASP, is a plane-wave DFT code. These logs supplement a report on the compound, whose other calculations supply the inputs that aren't derived here.

S52, an ordered state, as partly relaxed in r²SCAN+rVV10 with no U, in fractional coordinates:
P1; a 7.476, b 9.041, c 14.177, α 77.0, β 87.1, γ 89.0
Sn 0.856 0.851 0.847
Sn 0.383 0.962 0.893
Sn 0.123 0.379 0.151
Sn 0.633 0.327 0.136
Sn 0.615 0.654 0.633
Sn 0.135 0.241 0.433
Sn 0.887 0.950 0.561
Sn 0.676 0.295 0.427
Sn 0.953 0.008 0.342
Sn 0.164 0.724 0.657
Sn 0.452 0.084 0.343
Sn 0.019 0.435 0.860
Sn 0.560 0.580 0.857
Sn 0.685 0.955 0.088
Sn 0.229 0.871 0.147
Sn 0.415 0.976 0.562
Sn 0.643 0.786 0.417
Sn 0.402 0.447 0.550
Sn 0.941 0.501 0.564
Sn 0.197 0.751 0.439
Pb 0.664 0.185 0.654
Pb 0.922 0.565 0.335
Pb 0.137 0.200 0.660
Pb 0.407 0.533 0.306
C 0.723 0.658 0.068
C 0.671 0.227 0.931
C 0.074 0.145 0.045
C 0.165 0.655 0.001
O 0.698 0.084 0.933
O 0.697 0.543 0.032
O 0.572 0.264 0.999
O 0.200 0.174 0.097
O 0.734 0.328 0.859
O 0.793 0.782 0.011
O 0.387 0.412 0.164
O 0.577 0.820 0.852
O 0.135 0.516 0.995
O 0.056 0.005 0.038
O 0.152 0.679 0.087
O 0.683 0.662 0.155
O 0.201 0.756 0.925
O 0.966 0.248 0.007
O 0.435 0.901 0.042
O 0.844 0.618 0.847
Sn has 0 to 4 O at 2.02–2.41 Å; Pb has 0 or 2 O at 2.51–3.76 Å (uncounted ones from 3.50); C–O contacts of 1.26–1.32 Å.
By those neighbours, the Sn polyhedra share corners and edges with one another and form isolated groups; the Pb polyhedra share corners with one another and form isolated groups. All the bonds between cations and anions together form isolated groups and chains.

A calculation below may use another cell or other axes, or relax the structure again.

## Valence photoemission of Sn5PbCO4, polymorph S52

An X-ray ejects a valence electron from close to a nucleus, where its orbital is much as in the free atom. So the spectrum is the density of filled states, with each element's s, p, d and f parts weighted by that atomic shell's cross-section: I(E) = Σ (σ/s) × D(E), with s the share that is explained below. The weights fall at different rates as the photons harden, so two photon energies tell the orbitals apart.

The states are from r²SCAN, at a cutoff of 500 eV, on the structure that r²SCAN+rVV10 relaxed, and are repeated in LAK, a meta-GGA of another design, for an error bar. Their energies are Kohn–Sham levels, which put localised bands at too small a binding energy. Spin–orbit splitting, satellites, lifetimes and the angle of emission are left out. Spectra are broadened to 0.6 eV at half height.

A cross-section is for a whole electron, while D(E) counts only the part of each state that lies inside the atoms' spheres. So each cross-section is divided by the share of the free atom's orbital that lies inside the same sphere. That is rough where the share is small, as for a cation's empty outer shells.

Nothing bound by more than 34 eV is shown.

Polymorph S52 has the space group P1 and 44 atoms in its cell. Taken as metals: Sn5PbCO4, Sn, Pb, C.

For reference, SnO2, Sn, Pb and C are relaxed in the same way and put through the same calculation. They made up the lowest mixture of competing phases at 0 K in the learned potential of the structure search. DFT may favour another mixture, so a sample that split could hold other phases, with other spectra.

The cross-sections are calculated for free atoms in their ground configurations, in the Hartree–Fock–Slater model, without relativity. For each electron of a shell l they are σ = (4π²αω/3)[l R(l − 1)² + (l + 1) R(l + 1)²]/(2l + 1), with R the radial dipole integral to the continuum. Each orbital is given the cross-section of the element's outermost shell of that kind. Where the filled s or p shell beneath is in the valence too, states within 6 eV of that deep band's peak are given the deep shell's cross-section instead. A d or f part with no such shell in the valence is mostly the neighbours' tails, and gets no weight.

| Shell | Level in the free atom (eV) | Barns per electron at 1.5 keV | Barns per electron at 6 keV | Radius set for the sphere (Å) | Share inside it |
| --- | --- | --- | --- | --- | --- |
| C 2s | -17.5 | 317 | 5.13 | 0.85 | 0.617 |
| C 2p | -9.0 | 10.3 | 0.0411 | 0.85 | 0.543 |
| O 2s | -29.2 | 934 | 18.3 | 0.85 | 0.85 |
| O 2p | -14.2 | 63.5 | 0.31 | 0.85 | 0.778 |
| Sn 5s | -12.5 | 621 | 42.6 | 1.39 | 0.665 |
| Sn 5p | -6.0 | 393 | 17.3 | 1.39 | 0.398 |
| Sn 4d | -34.4 | 3640 | 48 | 1.39 | 0.995 |
| Pb 6s | -12.1 | 567 | 44.1 | 1.45 | 0.658 |
| Pb 6p | -5.8 | 339 | 24.6 | 1.45 | 0.385 |
| Pb 5d | -30.8 | 3830 | 153 | 1.45 | 0.992 |

### Sn5PbCO4, polymorph S52

In r²SCAN, on a 5×4×3 mesh, the Fermi level is at 4.2663 eV. The settings and the last cycles are below, and then, as a sample of VASP's projections, those of the highest filled band at the first k-point. The atoms are 4 C, 16 O, 20 Sn, 4 Pb, in that order.

```
ENCUT = 500
ISMEAR = 0
SIGMA = 0.1
METAGGA = R2SCAN
LORBIT = 1
RWIGS = 0.85 0.85 1.39 1.45

       N       E                     dE             d eps       ncg     rms          rms(c)
DAV:  17    -0.889547620202E+03    0.12216E-03   -0.47681E-04 20840   0.141E-01    0.986E-02
DAV:  18    -0.889547649792E+03   -0.29590E-04   -0.10588E-04 14104   0.124E-01
   1 F= -.88954765E+03 E0= -.88953730E+03  d E =-.206942E-01

band   226 # energy    3.94485829 # occ.  1.99999454
ion      s     py     pz     px    dxy    dyz    dz2    dxz  x2-y2  fy3x2   fxyz   fyz2    fz3   fxz2   fzx2    fx3    tot
    1  0.000  0.000  0.000  0.000  0.000  0.000  0.000  0.000  0.000  0.000  0.000  0.000  0.000  0.000  0.000  0.000  0.001
    2  0.000  0.000  0.000  0.000  0.000  0.000  0.000  0.000  0.000  0.000  0.000  0.000  0.000  0.000  0.000  0.000  0.001
    3  0.000  0.000  0.001  0.000  0.000  0.000  0.000  0.000  0.000  0.000  0.000  0.000  0.000  0.000  0.000  0.000  0.001
    4  0.000  0.000  0.000  0.000  0.000  0.000  0.000  0.000  0.000  0.000  0.000  0.000  0.000  0.000  0.000  0.000  0.000
    5  0.000  0.000  0.000  0.000  0.000  0.000  0.000  0.000  0.000  0.000  0.000  0.000  0.000  0.000  0.000  0.000  0.001
    6  0.000  0.001  0.004  0.002  0.000  0.000  0.000  0.000  0.000  0.000  0.000  0.000  0.000  0.000  0.000  0.000  0.008
    7  0.000  0.001  0.001  0.002  0.000  0.000  0.000  0.000  0.000  0.000  0.000  0.000  0.000  0.000  0.000  0.000  0.004
    8  0.000  0.000  0.000  0.000  0.000  0.000  0.000  0.000  0.000  0.000  0.000  0.000  0.000  0.000  0.000  0.000  0.000
    9  0.000  0.004  0.002  0.000  0.000  0.000  0.000  0.000  0.000  0.000  0.000  0.000  0.000  0.000  0.000  0.000  0.006
   10  0.000  0.000  0.000  0.001  0.000  0.000  0.000  0.000  0.000  0.000  0.000  0.000  0.000  0.000  0.000  0.000  0.001
   11  0.001  0.000  0.012  0.000  0.000  0.000  0.000  0.000  0.000  0.000  0.000  0.000  0.000  0.000  0.000  0.000  0.014
   12  0.000  0.000  0.003  0.000  0.000  0.000  0.000  0.000  0.000  0.000  0.000  0.000  0.000  0.000  0.000  0.000  0.003
   13  0.000  0.000  0.002  0.001  0.000  0.000  0.000  0.000  0.000  0.000  0.000  0.000  0.000  0.000  0.000  0.000  0.003
   14  0.000  0.000  0.000  0.000  0.000  0.000  0.000  0.000  0.000  0.000  0.000  0.000  0.000  0.000  0.000  0.000  0.001
   15  0.000  0.003  0.000  0.000  0.000  0.000  0.000  0.000  0.000  0.000  0.000  0.000  0.000  0.000  0.000  0.000  0.003
   16  0.000  0.000  0.000  0.001  0.000  0.000  0.000  0.000  0.000  0.000  0.000  0.000  0.000  0.000  0.000  0.000  0.002
   17  0.000  0.000  0.000  0.000  0.000  0.000  0.000  0.000  0.000  0.000  0.000  0.000  0.000  0.000  0.000  0.000  0.001
   18  0.000  0.000  0.000  0.000  0.000  0.000  0.000  0.000  0.000  0.000  0.000  0.000  0.000  0.000  0.000  0.000  0.001
   19  0.000  0.000  0.004  0.001  0.000  0.000  0.000  0.000  0.000  0.000  0.000  0.000  0.000  0.000  0.000  0.000  0.005
   20  0.000  0.000  0.004  0.000  0.000  0.000  0.000  0.000  0.000  0.000  0.000  0.000  0.000  0.000  0.000  0.000  0.004
   21  0.002  0.000  0.000  0.000  0.000  0.000  0.000  0.000  0.000  0.000  0.000  0.000  0.000  0.000  0.000  0.000  0.002
   22  0.003  0.000  0.001  0.000  0.000  0.000  0.000  0.000  0.000  0.000  0.000  0.000  0.000  0.000  0.000  0.000  0.005
   23  0.001  0.001  0.000  0.002  0.000  0.000  0.000  0.000  0.000  0.000  0.000  0.000  0.000  0.000  0.000  0.000  0.005
   24  0.005  0.000  0.000  0.006  0.000  0.000  0.000  0.000  0.000  0.000  0.000  0.000  0.000  0.000  0.000  0.000  0.012
   25  0.002  0.011  0.033  0.000  0.000  0.000  0.000  0.000  0.000  0.000  0.000  0.000  0.000  0.000  0.000  0.000  0.046
   26  0.001  0.018  0.001  0.000  0.000  0.000  0.001  0.000  0.000  0.000  0.000  0.000  0.000  0.000  0.000  0.000  0.022
   27  0.000  0.002  0.010  0.000  0.001  0.000  0.001  0.000  0.000  0.000  0.000  0.000  0.000  0.000  0.000  0.000  0.014
   28  0.001  0.004  0.000  0.002  0.000  0.000  0.001  0.000  0.000  0.000  0.000  0.000  0.000  0.000  0.000  0.000  0.009
   29  0.001  0.024  0.011  0.000  0.000  0.000  0.000  0.000  0.000  0.000  0.000  0.000  0.000  0.000  0.000  0.000  0.038
   30  0.002  0.001  0.010  0.001  0.000  0.000  0.000  0.000  0.000  0.000  0.000  0.000  0.000  0.000  0.000  0.000  0.014
   31  0.001  0.003  0.026  0.000  0.000  0.000  0.000  0.000  0.000  0.000  0.000  0.000  0.000  0.000  0.000  0.000  0.031
   32  0.001  0.000  0.000  0.000  0.000  0.000  0.000  0.000  0.000  0.000  0.000  0.000  0.000  0.000  0.000  0.000  0.001
   33  0.013  0.001  0.015  0.003  0.000  0.000  0.001  0.000  0.000  0.000  0.000  0.000  0.000  0.000  0.000  0.000  0.031
   34  0.001  0.000  0.000  0.000  0.000  0.000  0.000  0.000  0.000  0.000  0.000  0.000  0.000  0.000  0.000  0.000  0.002
   35  0.013  0.000  0.001  0.000  0.000  0.000  0.000  0.000  0.000  0.000  0.000  0.000  0.000  0.000  0.000  0.000  0.015
   36  0.001  0.002  0.011  0.000  0.000  0.000  0.001  0.000  0.000  0.000  0.000  0.000  0.000  0.000  0.000  0.000  0.017
   37  0.001  0.003  0.001  0.000  0.000  0.001  0.001  0.000  0.000  0.000  0.000  0.000  0.000  0.000  0.000  0.000  0.008
   38  0.000  0.004  0.015  0.000  0.001  0.000  0.001  0.000  0.000  0.000  0.000  0.000  0.000  0.000  0.000  0.000  0.022
   39  0.000  0.001  0.017  0.001  0.000  0.000  0.001  0.000  0.000  0.000  0.000  0.000  0.000  0.000  0.000  0.000  0.020
   40  0.003  0.024  0.000  0.000  0.000  0.000  0.001  0.000  0.000  0.000  0.000  0.000  0.000  0.000  0.000  0.000  0.029
   41  0.005  0.010  0.011  0.000  0.000  0.000  0.000  0.000  0.000  0.000  0.000  0.000  0.000  0.000  0.000  0.000  0.027
   42  0.000  0.002  0.018  0.000  0.000  0.000  0.001  0.000  0.000  0.000  0.000  0.000  0.000  0.000  0.000  0.000  0.023
   43  0.003  0.000  0.016  0.000  0.000  0.000  0.000  0.000  0.000  0.000  0.000  0.000  0.000  0.000  0.000  0.000  0.019
   44  0.003  0.003  0.007  0.001  0.000  0.000  0.001  0.000  0.000  0.000  0.000  0.000  0.000  0.000  0.000  0.000  0.016
tot    0.063  0.125  0.240  0.029  0.005  0.003  0.012  0.003  0.002  0.000  0.000  0.000  0.001  0.000  0.001  0.000  0.485
```

In LAK, on a 5×4×3 mesh, the Fermi level is at 4.5893 eV. The settings and the last cycles are below, and then, as a sample of VASP's projections, those of the highest filled band at the first k-point. The atoms are 4 C, 16 O, 20 Sn, 4 Pb, in that order.

```
ENCUT = 500
ISMEAR = 0
SIGMA = 0.1
METAGGA = LAK
LORBIT = 1
RWIGS = 0.85 0.85 1.39 1.45

       N       E                     dE             d eps       ncg     rms          rms(c)
DAV:  18     0.626875619414E+03    0.49208E-04   -0.91178E-05 12728   0.141E-01    0.865E-03
DAV:  19     0.626875624613E+03    0.51986E-05   -0.60873E-05 12112   0.121E-01
   1 F= 0.62687562E+03 E0= 0.62688527E+03  d E =-.192871E-01

band   226 # energy    4.23794921 # occ.  1.99999933
ion      s     py     pz     px    dxy    dyz    dz2    dxz  x2-y2  fy3x2   fxyz   fyz2    fz3   fxz2   fzx2    fx3    tot
    1  0.000  0.000  0.000  0.000  0.000  0.000  0.000  0.000  0.000  0.000  0.000  0.000  0.000  0.000  0.000  0.000  0.001
    2  0.000  0.000  0.000  0.000  0.000  0.000  0.000  0.000  0.000  0.000  0.000  0.000  0.000  0.000  0.000  0.000  0.001
    3  0.000  0.000  0.001  0.000  0.000  0.000  0.000  0.000  0.000  0.000  0.000  0.000  0.000  0.000  0.000  0.000  0.001
    4  0.000  0.000  0.000  0.000  0.000  0.000  0.000  0.000  0.000  0.000  0.000  0.000  0.000  0.000  0.000  0.000  0.000
    5  0.000  0.000  0.000  0.000  0.000  0.000  0.000  0.000  0.000  0.000  0.000  0.000  0.000  0.000  0.000  0.000  0.001
    6  0.000  0.001  0.004  0.002  0.000  0.000  0.000  0.000  0.000  0.000  0.000  0.000  0.000  0.000  0.000  0.000  0.008
    7  0.000  0.001  0.001  0.002  0.000  0.000  0.000  0.000  0.000  0.000  0.000  0.000  0.000  0.000  0.000  0.000  0.003
    8  0.000  0.000  0.000  0.000  0.000  0.000  0.000  0.000  0.000  0.000  0.000  0.000  0.000  0.000  0.000  0.000  0.000
    9  0.000  0.004  0.002  0.000  0.000  0.000  0.000  0.000  0.000  0.000  0.000  0.000  0.000  0.000  0.000  0.000  0.006
   10  0.000  0.000  0.000  0.001  0.000  0.000  0.000  0.000  0.000  0.000  0.000  0.000  0.000  0.000  0.000  0.000  0.001
   11  0.001  0.000  0.010  0.000  0.000  0.000  0.000  0.000  0.000  0.000  0.000  0.000  0.000  0.000  0.000  0.000  0.012
   12  0.000  0.000  0.003  0.000  0.000  0.000  0.000  0.000  0.000  0.000  0.000  0.000  0.000  0.000  0.000  0.000  0.003
   13  0.000  0.000  0.002  0.001  0.000  0.000  0.000  0.000  0.000  0.000  0.000  0.000  0.000  0.000  0.000  0.000  0.003
   14  0.000  0.000  0.000  0.000  0.000  0.000  0.000  0.000  0.000  0.000  0.000  0.000  0.000  0.000  0.000  0.000  0.001
   15  0.000  0.003  0.000  0.000  0.000  0.000  0.000  0.000  0.000  0.000  0.000  0.000  0.000  0.000  0.000  0.000  0.003
   16  0.000  0.001  0.000  0.001  0.000  0.000  0.000  0.000  0.000  0.000  0.000  0.000  0.000  0.000  0.000  0.000  0.002
   17  0.000  0.000  0.000  0.000  0.000  0.000  0.000  0.000  0.000  0.000  0.000  0.000  0.000  0.000  0.000  0.000  0.001
   18  0.000  0.000  0.000  0.000  0.000  0.000  0.000  0.000  0.000  0.000  0.000  0.000  0.000  0.000  0.000  0.000  0.001
   19  0.000  0.000  0.004  0.000  0.000  0.000  0.000  0.000  0.000  0.000  0.000  0.000  0.000  0.000  0.000  0.000  0.005
   20  0.000  0.000  0.004  0.000  0.000  0.000  0.000  0.000  0.000  0.000  0.000  0.000  0.000  0.000  0.000  0.000  0.004
   21  0.002  0.000  0.000  0.000  0.000  0.000  0.000  0.000  0.000  0.000  0.000  0.000  0.000  0.000  0.000  0.000  0.002
   22  0.003  0.000  0.001  0.000  0.000  0.000  0.000  0.000  0.000  0.000  0.000  0.000  0.000  0.000  0.000  0.000  0.005
   23  0.001  0.001  0.000  0.001  0.000  0.000  0.000  0.000  0.000  0.000  0.000  0.000  0.000  0.000  0.000  0.000  0.004
   24  0.005  0.000  0.000  0.006  0.000  0.000  0.000  0.000  0.000  0.000  0.000  0.000  0.000  0.000  0.000  0.000  0.012
   25  0.002  0.008  0.034  0.000  0.000  0.000  0.000  0.000  0.000  0.000  0.000  0.000  0.000  0.000  0.000  0.000  0.045
   26  0.001  0.018  0.002  0.000  0.000  0.000  0.001  0.000  0.000  0.000  0.000  0.000  0.000  0.000  0.000  0.000  0.023
   27  0.000  0.002  0.007  0.000  0.001  0.000  0.001  0.000  0.000  0.000  0.000  0.000  0.000  0.000  0.000  0.000  0.011
   28  0.000  0.004  0.000  0.002  0.000  0.000  0.001  0.000  0.000  0.000  0.000  0.000  0.000  0.000  0.000  0.000  0.008
   29  0.001  0.022  0.010  0.000  0.000  0.000  0.000  0.000  0.000  0.000  0.000  0.000  0.000  0.000  0.000  0.000  0.035
   30  0.002  0.002  0.012  0.001  0.000  0.000  0.000  0.000  0.000  0.000  0.000  0.000  0.000  0.000  0.000  0.000  0.016
   31  0.002  0.002  0.029  0.000  0.000  0.000  0.000  0.000  0.000  0.000  0.000  0.000  0.000  0.000  0.000  0.000  0.034
   32  0.001  0.000  0.000  0.000  0.000  0.000  0.000  0.000  0.000  0.000  0.000  0.000  0.000  0.000  0.000  0.000  0.002
   33  0.014  0.001  0.015  0.003  0.000  0.000  0.001  0.000  0.000  0.000  0.000  0.000  0.000  0.000  0.000  0.000  0.033
   34  0.001  0.000  0.000  0.000  0.000  0.000  0.000  0.000  0.000  0.000  0.000  0.000  0.000  0.000  0.000  0.000  0.002
   35  0.012  0.000  0.001  0.000  0.000  0.000  0.000  0.000  0.000  0.000  0.000  0.000  0.000  0.000  0.000  0.000  0.014
   36  0.000  0.002  0.011  0.000  0.000  0.001  0.001  0.000  0.000  0.000  0.000  0.000  0.000  0.000  0.000  0.000  0.016
   37  0.000  0.003  0.002  0.000  0.000  0.001  0.001  0.000  0.000  0.000  0.000  0.000  0.000  0.000  0.000  0.000  0.008
   38  0.000  0.003  0.010  0.000  0.001  0.000  0.001  0.000  0.000  0.000  0.000  0.000  0.000  0.000  0.000  0.000  0.016
   39  0.000  0.000  0.016  0.001  0.000  0.000  0.001  0.000  0.000  0.000  0.000  0.000  0.000  0.000  0.000  0.000  0.020
   40  0.002  0.025  0.001  0.000  0.000  0.000  0.001  0.000  0.000  0.000  0.000  0.000  0.000  0.000  0.000  0.000  0.030
   41  0.004  0.011  0.013  0.000  0.000  0.000  0.000  0.000  0.000  0.000  0.000  0.000  0.000  0.000  0.000  0.000  0.029
   42  0.000  0.003  0.020  0.000  0.000  0.000  0.001  0.000  0.000  0.000  0.000  0.000  0.000  0.000  0.000  0.000  0.025
   43  0.002  0.000  0.017  0.000  0.000  0.000  0.000  0.000  0.000  0.000  0.000  0.000  0.000  0.000  0.000  0.000  0.019
   44  0.003  0.003  0.007  0.002  0.000  0.000  0.001  0.000  0.000  0.000  0.000  0.000  0.000  0.000  0.000  0.000  0.016
tot    0.063  0.120  0.241  0.029  0.005  0.003  0.012  0.003  0.002  0.000  0.000  0.000  0.001  0.000  0.000  0.000  0.481
```

The filled states of r²SCAN, per eV and atom, summed from VASP's projections with a Gaussian of standard deviation 0.15 eV, and the two spectra in barns per eV and atom, are below. Rows with next to no filled states are left out.

| Binding energy (eV) | C s | C p | C d | O s | O p | Sn s | Sn p | Sn d | Pb s | Pb p | Pb d | At 1.5 keV | At 6 keV |
| --- | --- | --- | --- | --- | --- | --- | --- | --- | --- | --- | --- | --- | --- |
| -0.2 | 0.000 | 0.000 | 0.000 | 0.000 | 0.000 | 0.001 | 0.003 | 0.000 | 0.000 | 0.001 | 0.000 | 14 | 0.652 |
| 0.0 | 0.000 | 0.000 | 0.000 | 0.000 | 0.001 | 0.004 | 0.015 | 0.001 | 0.000 | 0.005 | 0.000 | 36.9 | 1.72 |
| 0.2 | 0.000 | 0.000 | 0.000 | 0.000 | 0.003 | 0.009 | 0.039 | 0.003 | 0.001 | 0.012 | 0.001 | 69.4 | 3.24 |
| 0.4 | 0.000 | 0.000 | 0.000 | 0.000 | 0.006 | 0.014 | 0.060 | 0.004 | 0.002 | 0.017 | 0.001 | 99.1 | 4.63 |
| 0.6 | 0.000 | 0.000 | 0.000 | 0.001 | 0.008 | 0.017 | 0.074 | 0.004 | 0.002 | 0.019 | 0.001 | 113 | 5.34 |
| 0.8 | 0.000 | 0.000 | 0.000 | 0.000 | 0.008 | 0.016 | 0.061 | 0.003 | 0.002 | 0.015 | 0.001 | 113 | 5.37 |
| 1.0 | 0.000 | 0.000 | 0.000 | 0.000 | 0.009 | 0.019 | 0.058 | 0.003 | 0.003 | 0.014 | 0.001 | 112 | 5.45 |
| 1.2 | 0.000 | 0.000 | 0.000 | 0.001 | 0.013 | 0.023 | 0.062 | 0.003 | 0.004 | 0.017 | 0.001 | 122 | 6.02 |
| 1.4 | 0.000 | 0.001 | 0.000 | 0.001 | 0.020 | 0.031 | 0.072 | 0.003 | 0.005 | 0.020 | 0.001 | 137 | 6.86 |
| 1.6 | 0.000 | 0.001 | 0.000 | 0.001 | 0.030 | 0.038 | 0.080 | 0.004 | 0.005 | 0.021 | 0.001 | 148 | 7.45 |
| 1.8 | 0.000 | 0.001 | 0.000 | 0.001 | 0.038 | 0.041 | 0.074 | 0.003 | 0.005 | 0.017 | 0.001 | 150 | 7.55 |
| 2.0 | 0.000 | 0.001 | 0.001 | 0.001 | 0.048 | 0.042 | 0.072 | 0.003 | 0.004 | 0.015 | 0.001 | 148 | 7.38 |
| 2.2 | 0.000 | 0.001 | 0.001 | 0.001 | 0.057 | 0.041 | 0.071 | 0.003 | 0.004 | 0.014 | 0.001 | 145 | 7.14 |
| 2.4 | 0.000 | 0.001 | 0.001 | 0.001 | 0.069 | 0.039 | 0.070 | 0.004 | 0.003 | 0.013 | 0.001 | 140 | 6.82 |
| 2.6 | 0.000 | 0.001 | 0.001 | 0.001 | 0.090 | 0.039 | 0.063 | 0.004 | 0.003 | 0.012 | 0.001 | 131 | 6.26 |
| 2.8 | 0.000 | 0.001 | 0.001 | 0.001 | 0.114 | 0.033 | 0.051 | 0.003 | 0.002 | 0.009 | 0.001 | 120 | 5.51 |
| 3.0 | 0.000 | 0.001 | 0.001 | 0.001 | 0.160 | 0.029 | 0.044 | 0.003 | 0.002 | 0.007 | 0.000 | 112 | 4.91 |
| 3.2 | 0.000 | 0.001 | 0.002 | 0.002 | 0.229 | 0.028 | 0.042 | 0.004 | 0.002 | 0.007 | 0.000 | 111 | 4.64 |
| 3.4 | 0.000 | 0.001 | 0.002 | 0.002 | 0.234 | 0.029 | 0.044 | 0.004 | 0.002 | 0.007 | 0.000 | 110 | 4.46 |
| 3.6 | 0.000 | 0.001 | 0.002 | 0.002 | 0.232 | 0.025 | 0.035 | 0.004 | 0.002 | 0.006 | 0.000 | 105 | 4.14 |
| 3.8 | 0.000 | 0.002 | 0.003 | 0.002 | 0.245 | 0.023 | 0.029 | 0.004 | 0.002 | 0.006 | 0.000 | 101 | 3.85 |
| 4.0 | 0.000 | 0.002 | 0.004 | 0.002 | 0.267 | 0.023 | 0.031 | 0.004 | 0.002 | 0.006 | 0.000 | 99.2 | 3.64 |
| 4.2 | 0.000 | 0.002 | 0.006 | 0.002 | 0.313 | 0.020 | 0.028 | 0.005 | 0.002 | 0.005 | 0.000 | 96.5 | 3.36 |
| 4.4 | 0.000 | 0.003 | 0.007 | 0.002 | 0.327 | 0.018 | 0.021 | 0.005 | 0.002 | 0.003 | 0.000 | 92.9 | 3.16 |
| 4.6 | 0.000 | 0.003 | 0.006 | 0.002 | 0.283 | 0.025 | 0.019 | 0.005 | 0.002 | 0.002 | 0.000 | 93 | 3.36 |
| 4.8 | 0.000 | 0.003 | 0.005 | 0.003 | 0.235 | 0.038 | 0.020 | 0.004 | 0.003 | 0.002 | 0.000 | 99.4 | 3.99 |
| 5.0 | 0.000 | 0.003 | 0.005 | 0.002 | 0.202 | 0.048 | 0.022 | 0.004 | 0.003 | 0.002 | 0.000 | 111 | 4.81 |
| 5.2 | 0.000 | 0.004 | 0.005 | 0.003 | 0.218 | 0.059 | 0.028 | 0.005 | 0.004 | 0.002 | 0.000 | 124 | 5.57 |
| 5.4 | 0.000 | 0.004 | 0.005 | 0.003 | 0.201 | 0.064 | 0.031 | 0.006 | 0.004 | 0.002 | 0.000 | 128 | 5.98 |
| 5.6 | 0.000 | 0.003 | 0.003 | 0.002 | 0.142 | 0.063 | 0.026 | 0.004 | 0.005 | 0.002 | 0.000 | 123 | 6.02 |
| 5.8 | 0.000 | 0.002 | 0.002 | 0.002 | 0.095 | 0.065 | 0.020 | 0.003 | 0.007 | 0.002 | 0.000 | 114 | 5.95 |
| 6.0 | 0.000 | 0.002 | 0.002 | 0.003 | 0.072 | 0.066 | 0.016 | 0.003 | 0.009 | 0.002 | 0.000 | 108 | 5.96 |
| 6.2 | 0.000 | 0.002 | 0.001 | 0.004 | 0.051 | 0.067 | 0.012 | 0.002 | 0.012 | 0.002 | 0.000 | 107 | 6.14 |
| 6.4 | 0.000 | 0.002 | 0.001 | 0.003 | 0.038 | 0.073 | 0.009 | 0.002 | 0.015 | 0.002 | 0.000 | 110 | 6.53 |
| 6.6 | 0.000 | 0.003 | 0.001 | 0.004 | 0.040 | 0.082 | 0.009 | 0.002 | 0.014 | 0.002 | 0.001 | 118 | 7.06 |
| 6.8 | 0.001 | 0.004 | 0.001 | 0.005 | 0.053 | 0.096 | 0.010 | 0.002 | 0.014 | 0.002 | 0.001 | 124 | 7.36 |
| 7.0 | 0.001 | 0.004 | 0.001 | 0.005 | 0.049 | 0.085 | 0.009 | 0.002 | 0.015 | 0.002 | 0.000 | 120 | 7.07 |
| 7.2 | 0.000 | 0.006 | 0.001 | 0.004 | 0.050 | 0.065 | 0.007 | 0.002 | 0.013 | 0.001 | 0.000 | 117 | 6.73 |
| 7.4 | 0.001 | 0.014 | 0.001 | 0.007 | 0.091 | 0.087 | 0.011 | 0.003 | 0.013 | 0.001 | 0.000 | 122 | 6.89 |
| 7.6 | 0.001 | 0.015 | 0.001 | 0.007 | 0.089 | 0.089 | 0.010 | 0.003 | 0.012 | 0.001 | 0.000 | 122 | 6.89 |
| 7.8 | 0.000 | 0.012 | 0.001 | 0.005 | 0.063 | 0.074 | 0.009 | 0.002 | 0.010 | 0.001 | 0.000 | 114 | 6.42 |
| 8.0 | 0.001 | 0.017 | 0.001 | 0.006 | 0.074 | 0.068 | 0.009 | 0.002 | 0.012 | 0.001 | 0.000 | 107 | 5.96 |
| 8.2 | 0.001 | 0.030 | 0.000 | 0.007 | 0.098 | 0.059 | 0.009 | 0.002 | 0.016 | 0.001 | 0.000 | 105 | 5.77 |
| 8.4 | 0.001 | 0.034 | 0.000 | 0.008 | 0.101 | 0.051 | 0.008 | 0.002 | 0.024 | 0.000 | 0.000 | 110 | 5.96 |
| 8.6 | 0.001 | 0.042 | 0.000 | 0.012 | 0.121 | 0.049 | 0.009 | 0.002 | 0.038 | 0.001 | 0.000 | 119 | 6.41 |
| 8.8 | 0.001 | 0.053 | 0.000 | 0.015 | 0.146 | 0.050 | 0.010 | 0.002 | 0.045 | 0.001 | 0.000 | 124 | 6.54 |
| 9.0 | 0.002 | 0.048 | 0.000 | 0.016 | 0.137 | 0.042 | 0.009 | 0.002 | 0.033 | 0.001 | 0.000 | 120 | 6.14 |
| 9.2 | 0.002 | 0.048 | 0.000 | 0.017 | 0.145 | 0.040 | 0.009 | 0.002 | 0.027 | 0.001 | 0.000 | 115 | 5.82 |
| 9.4 | 0.002 | 0.038 | 0.000 | 0.014 | 0.118 | 0.043 | 0.008 | 0.002 | 0.034 | 0.001 | 0.000 | 113 | 5.94 |
| 9.6 | 0.002 | 0.032 | 0.000 | 0.012 | 0.105 | 0.051 | 0.008 | 0.002 | 0.038 | 0.001 | 0.000 | 111 | 6.03 |
| 9.8 | 0.002 | 0.031 | 0.000 | 0.012 | 0.103 | 0.048 | 0.007 | 0.002 | 0.031 | 0.001 | 0.000 | 101 | 5.53 |
| 10.0 | 0.002 | 0.021 | 0.000 | 0.008 | 0.070 | 0.035 | 0.005 | 0.001 | 0.022 | 0.000 | 0.000 | 83.1 | 4.62 |
| 10.2 | 0.002 | 0.015 | 0.000 | 0.006 | 0.054 | 0.035 | 0.004 | 0.001 | 0.016 | 0.000 | 0.000 | 68.3 | 3.86 |
| 10.4 | 0.001 | 0.010 | 0.000 | 0.004 | 0.036 | 0.035 | 0.004 | 0.000 | 0.015 | 0.000 | 0.000 | 57.8 | 3.27 |
| 10.6 | 0.004 | 0.002 | 0.000 | 0.004 | 0.014 | 0.018 | 0.002 | 0.000 | 0.009 | 0.000 | 0.000 | 55.4 | 2.84 |
| 10.8 | 0.018 | 0.002 | 0.000 | 0.018 | 0.044 | 0.024 | 0.003 | 0.001 | 0.010 | 0.000 | 0.000 | 66.3 | 2.92 |
| 11.0 | 0.027 | 0.003 | 0.000 | 0.027 | 0.068 | 0.028 | 0.003 | 0.001 | 0.011 | 0.000 | 0.000 | 75.5 | 3.09 |
| 11.2 | 0.018 | 0.002 | 0.000 | 0.017 | 0.044 | 0.024 | 0.002 | 0.001 | 0.009 | 0.000 | 0.000 | 72.2 | 2.88 |
| 11.4 | 0.019 | 0.002 | 0.000 | 0.017 | 0.049 | 0.021 | 0.003 | 0.001 | 0.006 | 0.000 | 0.000 | 66 | 2.44 |
| 11.6 | 0.027 | 0.003 | 0.000 | 0.024 | 0.068 | 0.015 | 0.003 | 0.001 | 0.002 | 0.000 | 0.000 | 57.9 | 1.89 |
| 11.8 | 0.019 | 0.002 | 0.000 | 0.015 | 0.046 | 0.009 | 0.002 | 0.001 | 0.000 | 0.000 | 0.000 | 40.6 | 1.21 |
| 12.0 | 0.005 | 0.000 | 0.000 | 0.004 | 0.012 | 0.002 | 0.001 | 0.000 | 0.000 | 0.000 | 0.000 | 19.6 | 0.563 |
| 12.2 | 0.000 | 0.000 | 0.000 | 0.000 | 0.001 | 0.000 | 0.000 | 0.000 | 0.000 | 0.000 | 0.000 | 5.97 | 0.171 |
| 17.0 | 0.000 | 0.000 | 0.000 | 0.000 | 0.000 | 0.000 | 0.000 | 0.000 | 0.000 | 0.000 | 0.008 | 571 | 22.7 |
| 17.2 | 0.000 | 0.000 | 0.000 | 0.000 | 0.000 | 0.000 | 0.000 | 0.000 | 0.000 | 0.000 | 0.227 | 2050 | 81.5 |
| 17.4 | 0.000 | 0.000 | 0.000 | 0.001 | 0.000 | 0.000 | 0.000 | 0.001 | 0.000 | 0.000 | 1.339 | 4190 | 166 |
| 17.6 | 0.000 | 0.000 | 0.000 | 0.003 | 0.000 | 0.001 | 0.000 | 0.001 | 0.000 | 0.000 | 1.900 | 4930 | 196 |
| 17.8 | 0.000 | 0.000 | 0.000 | 0.002 | 0.000 | 0.000 | 0.000 | 0.001 | 0.000 | 0.000 | 0.805 | 3390 | 135 |
| 18.0 | 0.000 | 0.000 | 0.000 | 0.000 | 0.000 | 0.000 | 0.000 | 0.000 | 0.000 | 0.000 | 0.102 | 1370 | 54.5 |
| 18.2 | 0.000 | 0.000 | 0.000 | 0.000 | 0.000 | 0.000 | 0.000 | 0.000 | 0.000 | 0.000 | 0.003 | 325 | 12.9 |
| 18.8 | 0.000 | 0.000 | 0.000 | 0.008 | 0.000 | 0.000 | 0.000 | 0.003 | 0.000 | 0.000 | 0.000 | 57.3 | 0.994 |
| 19.0 | 0.000 | 0.000 | 0.000 | 0.057 | 0.000 | 0.001 | 0.002 | 0.020 | 0.000 | 0.000 | 0.000 | 131 | 2.32 |
| 19.2 | 0.000 | 0.000 | 0.000 | 0.097 | 0.000 | 0.002 | 0.004 | 0.033 | 0.000 | 0.000 | 0.003 | 189 | 3.46 |
| 19.4 | 0.000 | 0.000 | 0.000 | 0.081 | 0.000 | 0.003 | 0.003 | 0.025 | 0.000 | 0.000 | 0.005 | 198 | 3.68 |
| 19.6 | 0.000 | 0.000 | 0.000 | 0.061 | 0.000 | 0.003 | 0.002 | 0.022 | 0.000 | 0.000 | 0.001 | 188 | 3.44 |
| 19.8 | 0.000 | 0.000 | 0.000 | 0.081 | 0.000 | 0.004 | 0.003 | 0.031 | 0.000 | 0.000 | 0.000 | 186 | 3.3 |
| 20.0 | 0.000 | 0.000 | 0.000 | 0.081 | 0.001 | 0.005 | 0.003 | 0.028 | 0.000 | 0.000 | 0.000 | 162 | 2.87 |
| 20.2 | 0.000 | 0.000 | 0.000 | 0.042 | 0.000 | 0.003 | 0.002 | 0.014 | 0.000 | 0.000 | 0.000 | 103 | 1.82 |
| 20.4 | 0.000 | 0.000 | 0.000 | 0.004 | 0.000 | 0.000 | 0.000 | 0.001 | 0.000 | 0.000 | 0.000 | 41.3 | 0.736 |
| 21.4 | 0.000 | 0.000 | 0.000 | 0.002 | 0.000 | 0.000 | 0.000 | 0.019 | 0.000 | 0.000 | 0.000 | 1160 | 15.4 |
| 21.6 | 0.000 | 0.007 | 0.001 | 0.031 | 0.002 | 0.000 | 0.000 | 0.458 | 0.000 | 0.000 | 0.000 | 4530 | 60 |
| 21.8 | 0.000 | 0.026 | 0.002 | 0.122 | 0.009 | 0.000 | 0.000 | 2.735 | 0.000 | 0.000 | 0.000 | 10900 | 145 |
| 22.0 | 0.000 | 0.038 | 0.003 | 0.178 | 0.013 | 0.001 | 0.000 | 5.845 | 0.000 | 0.000 | 0.000 | 17000 | 225 |
| 22.2 | 0.001 | 0.036 | 0.002 | 0.165 | 0.013 | 0.001 | 0.000 | 5.948 | 0.000 | 0.000 | 0.000 | 17800 | 235 |
| 22.4 | 0.001 | 0.021 | 0.001 | 0.103 | 0.009 | 0.001 | 0.000 | 3.400 | 0.000 | 0.000 | 0.000 | 13300 | 176 |
| 22.6 | 0.001 | 0.015 | 0.001 | 0.090 | 0.007 | 0.001 | 0.000 | 1.791 | 0.000 | 0.000 | 0.000 | 8000 | 106 |
| 22.8 | 0.001 | 0.027 | 0.002 | 0.173 | 0.008 | 0.002 | 0.001 | 0.880 | 0.000 | 0.000 | 0.000 | 4460 | 59.9 |
| 23.0 | 0.001 | 0.036 | 0.003 | 0.231 | 0.010 | 0.001 | 0.002 | 0.575 | 0.000 | 0.000 | 0.000 | 2590 | 35.5 |
| 23.2 | 0.001 | 0.031 | 0.003 | 0.192 | 0.008 | 0.001 | 0.001 | 0.347 | 0.000 | 0.000 | 0.000 | 1500 | 20.9 |
| 23.4 | 0.000 | 0.011 | 0.001 | 0.064 | 0.003 | 0.000 | 0.000 | 0.101 | 0.000 | 0.000 | 0.000 | 698 | 9.83 |
| 23.6 | 0.000 | 0.001 | 0.000 | 0.005 | 0.000 | 0.000 | 0.000 | 0.008 | 0.000 | 0.000 | 0.000 | 221 | 3.13 |
| 25.2 | 0.001 | 0.000 | 0.000 | 0.003 | 0.000 | 0.000 | 0.000 | 0.000 | 0.000 | 0.000 | 0.000 | 22.8 | 0.423 |
| 25.4 | 0.015 | 0.000 | 0.000 | 0.033 | 0.004 | 0.000 | 0.000 | 0.001 | 0.000 | 0.000 | 0.000 | 68.4 | 1.27 |
| 25.6 | 0.043 | 0.000 | 0.001 | 0.094 | 0.012 | 0.000 | 0.000 | 0.003 | 0.000 | 0.000 | 0.000 | 136 | 2.52 |
| 25.8 | 0.075 | 0.000 | 0.002 | 0.166 | 0.022 | 0.001 | 0.001 | 0.005 | 0.000 | 0.000 | 0.000 | 182 | 3.39 |
| 26.0 | 0.065 | 0.000 | 0.002 | 0.142 | 0.019 | 0.001 | 0.001 | 0.004 | 0.000 | 0.000 | 0.000 | 158 | 2.94 |
| 26.2 | 0.015 | 0.000 | 0.000 | 0.033 | 0.004 | 0.000 | 0.000 | 0.001 | 0.000 | 0.000 | 0.000 | 83.6 | 1.56 |
| 26.4 | 0.001 | 0.000 | 0.000 | 0.002 | 0.000 | 0.000 | 0.000 | 0.000 | 0.000 | 0.000 | 0.000 | 25.9 | 0.483 |

The peaks at 1.5 keV are below. A peak's place in LAK is the energy that has the same share of the electrons above it.

| Phase | Binding energy (eV) | In LAK (eV) | Height (b/eV per atom) | Made of |
| --- | --- | --- | --- | --- |
| S52 | 1.8 ± 0.1 | 1.9 | 150 | Sn p 49%, Sn s 25%, Pb p 10% |
| S52 | 5.4 ± 0.1 | 5.5 | 128 | Sn s 45%, Sn p 21%, Sn d 14%, O p 12% |
| S52 | 6.8 ± 0.1 | 6.9 | 124 | Sn s 65%, Pb s 10% |
| S52 | 8.8 ± 0.2 | 9.0 | 124 | Sn s 36%, Pb s 26%, O s 13% |
| S52 | 11.0 ± 0.3 | 11.3 | 75.5 | Sn s 31%, O s 29%, C s 14%, Pb s 11% |
| S52 | 17.6 ± 0.3 | 17.9 | 4930 | Pb d 100% |
| S52 | 19.3 ± 0.6 | 19.9 | 199 | Sn d 48%, O s 44% |
| S52 | 22.1 ± 0.2 | 22.3 | 18200 | Sn d 99% |
| S52 | 25.8 ± 0.6 | 26.4 | 182 | O s 76%, C s 16% |

### SnO2, a competing phase

In r²SCAN, on a 9×6×6 mesh, the highest filled level is at 4.4803 eV. The settings and the last cycles are below, and then, as a sample of VASP's projections, those of the highest filled band at the first k-point. The atoms are 4 O, 2 Sn, in that order.

```
ENCUT = 500
ISMEAR = 0
SIGMA = 0.03
METAGGA = R2SCAN
LORBIT = 1
RWIGS = 0.85 1.39

       N       E                     dE             d eps       ncg     rms          rms(c)
DAV:  16    -0.847732096097E+02    0.11778E-04   -0.24144E-05  3470   0.172E-01    0.120E-01
DAV:  17    -0.847732037414E+02    0.58683E-05   -0.28901E-05  3776   0.164E-01
   1 F= -.84773204E+02 E0= -.84773204E+02  d E =-.104024E-25

band    26 # energy    4.48028992 # occ.  2.00000000
ion      s     py     pz     px    dxy    dyz    dz2    dxz  x2-y2  fy3x2   fxyz   fyz2    fz3   fxz2   fzx2    fx3    tot
    1  0.000  0.093  0.000  0.093  0.000  0.000  0.000  0.000  0.000  0.000  0.000  0.000  0.000  0.000  0.000  0.000  0.186
    2  0.000  0.093  0.000  0.093  0.000  0.000  0.000  0.000  0.000  0.000  0.000  0.000  0.000  0.000  0.000  0.000  0.186
    3  0.000  0.093  0.000  0.093  0.000  0.000  0.000  0.000  0.000  0.000  0.000  0.000  0.000  0.000  0.000  0.000  0.186
    4  0.000  0.093  0.000  0.093  0.000  0.000  0.000  0.000  0.000  0.000  0.000  0.000  0.000  0.000  0.000  0.000  0.186
    5  0.000  0.000  0.000  0.000  0.000  0.000  0.000  0.000  0.000  0.000  0.000  0.000  0.000  0.000  0.000  0.000  0.000
    6  0.000  0.000  0.000  0.000  0.000  0.000  0.000  0.000  0.000  0.000  0.000  0.000  0.000  0.000  0.000  0.000  0.000
tot    0.000  0.372  0.000  0.372  0.000  0.000  0.000  0.000  0.000  0.000  0.000  0.000  0.000  0.000  0.000  0.000  0.745
```

In LAK, on a 9×6×6 mesh, the highest filled level is at 4.6744 eV. The settings and the last cycles are below, and then, as a sample of VASP's projections, those of the highest filled band at the first k-point. The atoms are 4 O, 2 Sn, in that order.

```
ENCUT = 500
ISMEAR = 0
SIGMA = 0.03
METAGGA = LAK
LORBIT = 1
RWIGS = 0.85 1.39

       N       E                     dE             d eps       ncg     rms          rms(c)
DAV:  13     0.255731885649E+02    0.11588E-04   -0.78050E-07  2728   0.573E-02    0.492E-03
DAV:  14     0.255731852043E+02   -0.33606E-05   -0.15131E-06  2760   0.293E-02
   1 F= 0.25573185E+02 E0= 0.25573185E+02  d E =-.122603E-12

band    26 # energy    4.67437146 # occ.  2.00000000
ion      s     py     pz     px    dxy    dyz    dz2    dxz  x2-y2  fy3x2   fxyz   fyz2    fz3   fxz2   fzx2    fx3    tot
    1  0.000  0.093  0.000  0.093  0.000  0.000  0.000  0.000  0.000  0.000  0.000  0.000  0.000  0.000  0.000  0.000  0.186
    2  0.000  0.093  0.000  0.093  0.000  0.000  0.000  0.000  0.000  0.000  0.000  0.000  0.000  0.000  0.000  0.000  0.186
    3  0.000  0.093  0.000  0.093  0.000  0.000  0.000  0.000  0.000  0.000  0.000  0.000  0.000  0.000  0.000  0.000  0.186
    4  0.000  0.093  0.000  0.093  0.000  0.000  0.000  0.000  0.000  0.000  0.000  0.000  0.000  0.000  0.000  0.000  0.186
    5  0.000  0.000  0.000  0.000  0.000  0.000  0.000  0.000  0.000  0.000  0.000  0.000  0.000  0.000  0.000  0.000  0.000
    6  0.000  0.000  0.000  0.000  0.000  0.000  0.000  0.000  0.000  0.000  0.000  0.000  0.000  0.000  0.000  0.000  0.000
tot    0.000  0.371  0.000  0.371  0.000  0.000  0.000  0.000  0.000  0.000  0.000  0.000  0.000  0.000  0.000  0.000  0.742
```

The filled states of r²SCAN, per eV and atom, summed from VASP's projections with a Gaussian of standard deviation 0.15 eV, and the two spectra in barns per eV and atom, are below. Rows with next to no filled states are left out.

| Binding energy (eV) | O s | O p | Sn s | Sn p | Sn d | Sn f | At 1.5 keV | At 6 keV |
| --- | --- | --- | --- | --- | --- | --- | --- | --- |
| -0.2 | 0.000 | 0.003 | 0.000 | 0.000 | 0.000 | 0.000 | 1.38 | 0.0109 |
| 0.0 | 0.000 | 0.024 | 0.000 | 0.000 | 0.000 | 0.000 | 5.58 | 0.0485 |
| 0.2 | 0.000 | 0.083 | 0.000 | 0.000 | 0.001 | 0.001 | 18.7 | 0.179 |
| 0.4 | 0.000 | 0.215 | 0.000 | 0.001 | 0.003 | 0.003 | 52.4 | 0.542 |
| 0.6 | 0.001 | 0.535 | 0.000 | 0.002 | 0.015 | 0.012 | 115 | 1.26 |
| 0.8 | 0.001 | 0.970 | 0.001 | 0.006 | 0.033 | 0.024 | 191 | 2.2 |
| 1.0 | 0.001 | 1.006 | 0.002 | 0.008 | 0.046 | 0.024 | 252 | 3.06 |
| 1.2 | 0.002 | 0.912 | 0.003 | 0.010 | 0.061 | 0.020 | 282 | 3.6 |
| 1.4 | 0.003 | 0.703 | 0.003 | 0.013 | 0.056 | 0.014 | 278 | 3.78 |
| 1.6 | 0.004 | 0.615 | 0.003 | 0.020 | 0.052 | 0.012 | 254 | 3.69 |
| 1.8 | 0.004 | 0.480 | 0.003 | 0.022 | 0.040 | 0.010 | 218 | 3.42 |
| 2.0 | 0.006 | 0.377 | 0.003 | 0.027 | 0.030 | 0.009 | 181 | 3.11 |
| 2.2 | 0.006 | 0.306 | 0.003 | 0.028 | 0.022 | 0.008 | 153 | 2.89 |
| 2.4 | 0.006 | 0.282 | 0.004 | 0.031 | 0.018 | 0.007 | 141 | 2.89 |
| 2.6 | 0.006 | 0.310 | 0.004 | 0.041 | 0.020 | 0.008 | 141 | 3.05 |
| 2.8 | 0.006 | 0.276 | 0.004 | 0.039 | 0.017 | 0.007 | 144 | 3.25 |
| 3.0 | 0.008 | 0.333 | 0.005 | 0.051 | 0.019 | 0.008 | 147 | 3.46 |
| 3.2 | 0.007 | 0.272 | 0.005 | 0.047 | 0.016 | 0.007 | 146 | 3.64 |
| 3.4 | 0.007 | 0.267 | 0.007 | 0.056 | 0.013 | 0.007 | 152 | 4.06 |
| 3.6 | 0.008 | 0.351 | 0.010 | 0.080 | 0.015 | 0.010 | 163 | 4.59 |
| 3.8 | 0.007 | 0.325 | 0.008 | 0.079 | 0.012 | 0.010 | 165 | 4.81 |
| 4.0 | 0.006 | 0.315 | 0.007 | 0.083 | 0.011 | 0.009 | 159 | 4.79 |
| 4.2 | 0.005 | 0.274 | 0.010 | 0.075 | 0.010 | 0.007 | 153 | 4.74 |
| 4.4 | 0.007 | 0.263 | 0.017 | 0.072 | 0.011 | 0.006 | 144 | 4.6 |
| 4.6 | 0.006 | 0.211 | 0.015 | 0.061 | 0.008 | 0.005 | 128 | 4.15 |
| 4.8 | 0.004 | 0.170 | 0.009 | 0.053 | 0.007 | 0.003 | 109 | 3.58 |
| 5.0 | 0.003 | 0.148 | 0.008 | 0.049 | 0.006 | 0.003 | 98.1 | 3.32 |
| 5.2 | 0.005 | 0.141 | 0.016 | 0.046 | 0.005 | 0.003 | 93.8 | 3.37 |
| 5.4 | 0.007 | 0.122 | 0.028 | 0.034 | 0.005 | 0.003 | 88.2 | 3.38 |
| 5.6 | 0.007 | 0.078 | 0.029 | 0.018 | 0.004 | 0.002 | 77.9 | 3.17 |
| 5.8 | 0.007 | 0.063 | 0.034 | 0.010 | 0.004 | 0.001 | 69 | 2.93 |
| 6.0 | 0.006 | 0.052 | 0.031 | 0.007 | 0.004 | 0.001 | 66.6 | 2.94 |
| 6.2 | 0.006 | 0.054 | 0.032 | 0.008 | 0.003 | 0.001 | 78.3 | 3.62 |
| 6.4 | 0.010 | 0.101 | 0.067 | 0.015 | 0.004 | 0.003 | 103 | 4.93 |
| 6.6 | 0.012 | 0.119 | 0.089 | 0.014 | 0.005 | 0.003 | 117 | 5.79 |
| 6.8 | 0.008 | 0.088 | 0.072 | 0.008 | 0.004 | 0.001 | 116 | 5.88 |
| 7.0 | 0.007 | 0.083 | 0.070 | 0.009 | 0.003 | 0.001 | 122 | 6.35 |
| 7.2 | 0.010 | 0.137 | 0.118 | 0.014 | 0.005 | 0.002 | 136 | 7.27 |
| 7.4 | 0.007 | 0.125 | 0.112 | 0.013 | 0.003 | 0.002 | 131 | 7.13 |
| 7.6 | 0.003 | 0.081 | 0.076 | 0.007 | 0.002 | 0.001 | 104 | 5.77 |
| 7.8 | 0.003 | 0.064 | 0.063 | 0.005 | 0.002 | 0.001 | 72.9 | 4.05 |
| 8.0 | 0.002 | 0.028 | 0.028 | 0.001 | 0.001 | 0.000 | 41.8 | 2.31 |
| 8.2 | 0.000 | 0.006 | 0.006 | 0.000 | 0.000 | 0.000 | 17.4 | 0.948 |
| 8.4 | 0.000 | 0.001 | 0.001 | 0.000 | 0.000 | 0.000 | 4.86 | 0.262 |
| 15.8 | 0.003 | 0.000 | 0.000 | 0.000 | 0.002 | 0.000 | 89.5 | 1.46 |
| 16.0 | 0.053 | 0.000 | 0.002 | 0.001 | 0.026 | 0.000 | 306 | 5 |
| 16.2 | 0.249 | 0.002 | 0.006 | 0.005 | 0.116 | 0.001 | 647 | 10.6 |
| 16.4 | 0.421 | 0.003 | 0.007 | 0.012 | 0.184 | 0.003 | 878 | 14.4 |
| 16.6 | 0.335 | 0.003 | 0.003 | 0.012 | 0.136 | 0.004 | 832 | 13.7 |
| 16.8 | 0.237 | 0.002 | 0.002 | 0.011 | 0.087 | 0.003 | 635 | 10.6 |
| 17.0 | 0.174 | 0.002 | 0.002 | 0.009 | 0.058 | 0.003 | 467 | 7.9 |
| 17.2 | 0.147 | 0.001 | 0.002 | 0.008 | 0.043 | 0.003 | 387 | 6.7 |
| 17.4 | 0.180 | 0.002 | 0.003 | 0.011 | 0.049 | 0.003 | 384 | 6.79 |
| 17.6 | 0.169 | 0.002 | 0.005 | 0.011 | 0.045 | 0.003 | 434 | 7.84 |
| 17.8 | 0.262 | 0.003 | 0.011 | 0.017 | 0.066 | 0.004 | 517 | 9.53 |
| 18.0 | 0.321 | 0.003 | 0.012 | 0.023 | 0.071 | 0.005 | 560 | 10.5 |
| 18.2 | 0.268 | 0.002 | 0.011 | 0.019 | 0.046 | 0.004 | 528 | 10.2 |
| 18.4 | 0.293 | 0.002 | 0.014 | 0.021 | 0.039 | 0.004 | 470 | 9.32 |
| 18.6 | 0.237 | 0.002 | 0.015 | 0.016 | 0.031 | 0.003 | 399 | 8.09 |
| 18.8 | 0.170 | 0.001 | 0.016 | 0.009 | 0.024 | 0.002 | 325 | 6.72 |
| 19.0 | 0.151 | 0.001 | 0.017 | 0.007 | 0.023 | 0.001 | 269 | 5.63 |
| 19.2 | 0.113 | 0.001 | 0.016 | 0.004 | 0.021 | 0.001 | 224 | 4.68 |
| 19.4 | 0.089 | 0.000 | 0.014 | 0.002 | 0.020 | 0.000 | 182 | 3.73 |
| 19.6 | 0.051 | 0.000 | 0.009 | 0.001 | 0.015 | 0.000 | 222 | 3.77 |
| 19.8 | 0.014 | 0.000 | 0.003 | 0.000 | 0.009 | 0.000 | 886 | 12.1 |
| 20.0 | 0.001 | 0.000 | 0.000 | 0.000 | 0.234 | 0.000 | 3600 | 47.5 |
| 20.2 | 0.002 | 0.002 | 0.000 | 0.000 | 2.386 | 0.000 | 8700 | 115 |
| 20.4 | 0.014 | 0.010 | 0.002 | 0.001 | 4.983 | 0.000 | 12200 | 161 |
| 20.6 | 0.044 | 0.016 | 0.004 | 0.002 | 3.033 | 0.000 | 10600 | 140 |
| 20.8 | 0.077 | 0.013 | 0.004 | 0.003 | 1.312 | 0.001 | 6580 | 87.4 |
| 21.0 | 0.090 | 0.007 | 0.003 | 0.003 | 0.766 | 0.001 | 3870 | 51.9 |
| 21.2 | 0.109 | 0.005 | 0.003 | 0.003 | 0.634 | 0.001 | 3000 | 40.5 |
| 21.4 | 0.182 | 0.004 | 0.004 | 0.003 | 0.855 | 0.001 | 2880 | 39.2 |
| 21.6 | 0.179 | 0.003 | 0.003 | 0.002 | 0.777 | 0.000 | 2400 | 32.8 |
| 21.8 | 0.063 | 0.001 | 0.001 | 0.000 | 0.262 | 0.000 | 1370 | 18.7 |
| 22.0 | 0.006 | 0.000 | 0.000 | 0.000 | 0.026 | 0.000 | 487 | 6.65 |
| 22.2 | 0.000 | 0.000 | 0.000 | 0.000 | 0.001 | 0.000 | 103 | 1.41 |

The peaks at 1.5 keV are below. A peak's place in LAK is the energy that has the same share of the electrons above it.

| Phase | Binding energy (eV) | In LAK (eV) | Height (b/eV per atom) | Made of |
| --- | --- | --- | --- | --- |
| SnO2 | 1.3 ± <0.1 | 1.3 | 284 | Sn d 71%, O p 23% |
| SnO2 | 3.7 ± <0.1 | 3.7 | 165 | Sn p 45%, Sn d 29%, O p 16% |
| SnO2 | 7.3 ± 0.1 | 7.2 | 137 | Sn s 69% |
| SnO2 | 16.5 ± 0.5 | 17.0 | 888 | Sn d 57%, O s 41% |
| SnO2 | 18.0 ± 0.4 | 18.4 | 560 | O s 55%, Sn d 39% |
| SnO2 | 20.4 ± 0.2 | 20.6 | 12200 | Sn d 100% |

### Sn, a competing phase

In r²SCAN, on a 10×10×10 mesh, the Fermi level is at 3.4972 eV. The settings and the last cycles are below, and then, as a sample of VASP's projections, those of the highest filled band at the first k-point. The atoms are 2 Sn, in that order.

```
ENCUT = 500
ISMEAR = 0
SIGMA = 0.1
METAGGA = R2SCAN
LORBIT = 1
RWIGS = 1.39

       N       E                     dE             d eps       ncg     rms          rms(c)
DAV:   8    -0.495012926045E+02    0.36661E-05   -0.37316E-07  1568   0.235E-02    0.842E-04
DAV:   9    -0.495012940086E+02   -0.14041E-05   -0.24846E-07  1552   0.198E-02
   1 F= -.49501294E+02 E0= -.49501108E+02  d E =-.371490E-03

band    12 # energy    2.94914081 # occ.  2.00000000
ion      s     py     pz     px    dxy    dyz    dz2    dxz  x2-y2  fy3x2   fxyz   fyz2    fz3   fxz2   fzx2    fx3    tot
    1  0.392  0.000  0.000  0.000  0.000  0.000  0.000  0.000  0.000  0.000  0.005  0.000  0.000  0.000  0.000  0.000  0.397
    2  0.392  0.000  0.000  0.000  0.000  0.000  0.000  0.000  0.000  0.000  0.005  0.000  0.000  0.000  0.000  0.000  0.397
tot    0.784  0.000  0.000  0.000  0.000  0.000  0.000  0.000  0.000  0.000  0.011  0.000  0.000  0.000  0.000  0.000  0.795
```

In LAK, on a 10×10×10 mesh, the Fermi level is at 3.8296 eV. The settings and the last cycles are below, and then, as a sample of VASP's projections, those of the highest filled band at the first k-point. The atoms are 2 Sn, in that order.

```
ENCUT = 500
ISMEAR = 0
SIGMA = 0.1
METAGGA = LAK
LORBIT = 1
RWIGS = 1.39

       N       E                     dE             d eps       ncg     rms          rms(c)
DAV:  10     0.557989053994E+02    0.79587E-04   -0.11638E-05  2432   0.337E-02    0.112E-03
DAV:  11     0.557989061676E+02    0.76822E-06   -0.44813E-07  1584   0.307E-02
   1 F= 0.55798906E+02 E0= 0.55799006E+02  d E =-.200660E-03

band    15 # energy    3.80431409 # occ.  1.27900516
ion      s     py     pz     px    dxy    dyz    dz2    dxz  x2-y2  fy3x2   fxyz   fyz2    fz3   fxz2   fzx2    fx3    tot
    1  0.000  0.063  0.148  0.034  0.013  0.003 -0.000  0.006  0.000  0.000  0.000  0.000  0.001  0.000  0.000  0.000  0.268
    2  0.000  0.063  0.148  0.034  0.013  0.003 -0.000  0.006  0.000  0.000  0.000  0.000  0.001  0.000  0.000  0.000  0.268
tot    0.000  0.125  0.297  0.068  0.026  0.006 -0.000  0.011  0.000  0.000  0.000  0.000  0.002  0.000  0.000  0.000  0.536
```

The filled states of r²SCAN, per eV and atom, summed from VASP's projections with a Gaussian of standard deviation 0.15 eV, and the two spectra in barns per eV and atom, are below. Rows with next to no filled states are left out.

| Binding energy (eV) | Sn s | Sn p | Sn d | At 1.5 keV | At 6 keV |
| --- | --- | --- | --- | --- | --- |
| -0.2 | 0.000 | 0.002 | 0.000 | 10.1 | 0.381 |
| 0.0 | 0.001 | 0.017 | 0.001 | 26.7 | 1 |
| 0.2 | 0.000 | 0.041 | 0.003 | 49.3 | 1.86 |
| 0.4 | 0.001 | 0.055 | 0.004 | 74.9 | 2.86 |
| 0.6 | 0.002 | 0.077 | 0.005 | 110 | 4.24 |
| 0.8 | 0.003 | 0.124 | 0.008 | 162 | 6.31 |
| 1.0 | 0.004 | 0.192 | 0.011 | 223 | 8.76 |
| 1.2 | 0.004 | 0.239 | 0.012 | 279 | 11.1 |
| 1.4 | 0.007 | 0.276 | 0.013 | 326 | 13.1 |
| 1.6 | 0.012 | 0.309 | 0.014 | 369 | 15.1 |
| 1.8 | 0.028 | 0.353 | 0.015 | 401 | 16.6 |
| 2.0 | 0.027 | 0.349 | 0.014 | 403 | 16.8 |
| 2.2 | 0.012 | 0.323 | 0.011 | 389 | 16.2 |
| 2.4 | 0.012 | 0.340 | 0.010 | 382 | 16.1 |
| 2.6 | 0.024 | 0.341 | 0.010 | 372 | 15.8 |
| 2.8 | 0.032 | 0.281 | 0.008 | 345 | 14.9 |
| 3.0 | 0.037 | 0.245 | 0.008 | 317 | 13.9 |
| 3.2 | 0.037 | 0.260 | 0.007 | 286 | 12.6 |
| 3.4 | 0.024 | 0.213 | 0.005 | 221 | 9.77 |
| 3.6 | 0.013 | 0.081 | 0.002 | 134 | 6.08 |
| 3.8 | 0.020 | 0.017 | 0.001 | 78.4 | 3.87 |
| 4.0 | 0.053 | 0.021 | 0.002 | 64.4 | 3.5 |
| 4.2 | 0.035 | 0.014 | 0.002 | 63.2 | 3.54 |
| 4.4 | 0.048 | 0.018 | 0.002 | 64.2 | 3.62 |
| 4.6 | 0.046 | 0.017 | 0.002 | 65.1 | 3.69 |
| 4.8 | 0.034 | 0.013 | 0.001 | 73 | 4.16 |
| 5.0 | 0.073 | 0.026 | 0.003 | 95.1 | 5.45 |
| 5.2 | 0.095 | 0.032 | 0.003 | 112 | 6.42 |
| 5.4 | 0.073 | 0.025 | 0.003 | 114 | 6.58 |
| 5.6 | 0.075 | 0.025 | 0.002 | 126 | 7.33 |
| 5.8 | 0.123 | 0.038 | 0.004 | 158 | 9.23 |
| 6.0 | 0.148 | 0.045 | 0.004 | 192 | 11.3 |
| 6.2 | 0.157 | 0.049 | 0.004 | 225 | 13.3 |
| 6.4 | 0.197 | 0.060 | 0.005 | 264 | 15.6 |
| 6.6 | 0.269 | 0.073 | 0.007 | 279 | 16.6 |
| 6.8 | 0.184 | 0.044 | 0.005 | 246 | 14.7 |
| 7.0 | 0.147 | 0.029 | 0.004 | 201 | 12.1 |
| 7.2 | 0.167 | 0.030 | 0.004 | 161 | 9.77 |
| 7.4 | 0.070 | 0.012 | 0.002 | 115 | 6.97 |
| 7.6 | 0.057 | 0.009 | 0.001 | 84.9 | 5.2 |
| 7.8 | 0.075 | 0.011 | 0.002 | 82.7 | 5.11 |
| 8.0 | 0.059 | 0.007 | 0.001 | 104 | 6.44 |
| 8.2 | 0.146 | 0.016 | 0.003 | 147 | 9.17 |
| 8.4 | 0.179 | 0.019 | 0.004 | 189 | 11.8 |
| 8.6 | 0.187 | 0.017 | 0.003 | 224 | 14.1 |
| 8.8 | 0.263 | 0.022 | 0.005 | 258 | 16.4 |
| 9.0 | 0.258 | 0.019 | 0.004 | 279 | 17.8 |
| 9.2 | 0.284 | 0.019 | 0.004 | 282 | 18.1 |
| 9.4 | 0.270 | 0.017 | 0.004 | 259 | 16.7 |
| 9.6 | 0.191 | 0.011 | 0.002 | 219 | 14.2 |
| 9.8 | 0.186 | 0.009 | 0.002 | 183 | 12 |
| 10.0 | 0.148 | 0.006 | 0.001 | 154 | 10.2 |
| 10.2 | 0.129 | 0.004 | 0.001 | 129 | 8.55 |
| 10.4 | 0.110 | 0.003 | 0.001 | 105 | 7.01 |
| 10.6 | 0.083 | 0.002 | 0.000 | 78.9 | 5.3 |
| 10.8 | 0.053 | 0.001 | 0.000 | 50.6 | 3.42 |
| 11.0 | 0.018 | 0.000 | 0.000 | 24.9 | 1.69 |
| 11.2 | 0.002 | 0.000 | 0.000 | 8.47 | 0.576 |
| 21.4 | 0.000 | 0.000 | 0.007 | 1620 | 21.3 |
| 21.6 | 0.000 | 0.000 | 0.403 | 7710 | 102 |
| 21.8 | 0.001 | 0.001 | 4.530 | 21900 | 288 |
| 22.0 | 0.003 | 0.003 | 13.014 | 38800 | 511 |
| 22.2 | 0.005 | 0.003 | 15.518 | 45500 | 599 |
| 22.4 | 0.003 | 0.005 | 11.471 | 36300 | 478 |
| 22.6 | 0.001 | 0.002 | 3.785 | 19400 | 256 |
| 22.8 | 0.000 | 0.000 | 0.311 | 6590 | 86.8 |
| 23.0 | 0.000 | 0.000 | 0.005 | 1340 | 17.7 |

The peaks at 1.5 keV are below. A peak's place in LAK is the energy that has the same share of the electrons above it.

| Phase | Binding energy (eV) | In LAK (eV) | Height (b/eV per atom) | Made of |
| --- | --- | --- | --- | --- |
| Sn | 1.9 ± <0.1 | 1.9 | 406 | Sn p 82%, Sn d 12% |
| Sn | 6.6 ± 0.1 | 6.7 | 279 | Sn s 72%, Sn p 21% |
| Sn | 9.1 ± 0.1 | 9.2 | 283 | Sn s 88% |
| Sn | 22.2 ± 0.2 | 22.4 | 45500 | Sn d 100% |

### Pb, a competing phase

In r²SCAN, on a 13×13×13 mesh, the Fermi level is at 3.7157 eV. The settings and the last cycles are below, and then, as a sample of VASP's projections, those of the highest filled band at the first k-point. The atoms are 1 Pb, in that order.

```
ENCUT = 500
ISMEAR = 0
SIGMA = 0.1
METAGGA = R2SCAN
LORBIT = 1
RWIGS = 1.45

       N       E                     dE             d eps       ncg     rms          rms(c)
DAV:   6    -0.560478655149E+02   -0.20123E-05   -0.41151E-07  2760   0.127E-02    0.625E-04
DAV:   7    -0.560478663838E+02   -0.86895E-06   -0.92172E-08  1856   0.382E-03
   1 F= -.56047866E+02 E0= -.56046453E+02  d E =-.282617E-02

band     7 # energy   -8.60675709 # occ.  2.00000000
ion      s     py     pz     px    dxy    dyz    dz2    dxz  x2-y2  fy3x2   fxyz   fyz2    fz3   fxz2   fzx2    fx3    tot
    1  0.534  0.000  0.000  0.000  0.000  0.000  0.000  0.000  0.000  0.000  0.000  0.000  0.000  0.000  0.000  0.000  0.534
```

In LAK, on a 13×13×13 mesh, the Fermi level is at 4.1337 eV. The settings and the last cycles are below, and then, as a sample of VASP's projections, those of the highest filled band at the first k-point. The atoms are 1 Pb, in that order.

```
ENCUT = 500
ISMEAR = 0
SIGMA = 0.1
METAGGA = LAK
LORBIT = 1
RWIGS = 1.45

       N       E                     dE             d eps       ncg     rms          rms(c)
DAV:   8     0.543987261571E+02    0.18028E-05   -0.38584E-07  2160   0.994E-03    0.299E-04
DAV:   9     0.543987269377E+02    0.78067E-06   -0.16968E-07  1600   0.110E-02
   1 F= 0.54398727E+02 E0= 0.54400453E+02  d E =-.345284E-02

band     7 # energy   -8.39794423 # occ.  2.00000000
ion      s     py     pz     px    dxy    dyz    dz2    dxz  x2-y2  fy3x2   fxyz   fyz2    fz3   fxz2   fzx2    fx3    tot
    1  0.543  0.000  0.000  0.000  0.000  0.000  0.000  0.000  0.000  0.000  0.000  0.000  0.000  0.000  0.000  0.000  0.543
```

The filled states of r²SCAN, per eV and atom, summed from VASP's projections with a Gaussian of standard deviation 0.15 eV, and the two spectra in barns per eV and atom, are below. Rows with next to no filled states are left out.

| Binding energy (eV) | Pb s | Pb p | Pb d | At 1.5 keV | At 6 keV |
| --- | --- | --- | --- | --- | --- |
| -0.4 | 0.000 | 0.002 | 0.000 | 16.2 | 1.07 |
| -0.2 | 0.005 | 0.022 | 0.001 | 51.9 | 3.41 |
| 0.0 | 0.016 | 0.090 | 0.007 | 104 | 6.82 |
| 0.2 | 0.016 | 0.121 | 0.011 | 147 | 9.59 |
| 0.4 | 0.018 | 0.124 | 0.010 | 175 | 11.6 |
| 0.6 | 0.040 | 0.154 | 0.009 | 205 | 13.7 |
| 0.8 | 0.039 | 0.188 | 0.013 | 231 | 15.5 |
| 1.0 | 0.033 | 0.199 | 0.014 | 233 | 15.6 |
| 1.2 | 0.039 | 0.165 | 0.009 | 201 | 13.7 |
| 1.4 | 0.029 | 0.091 | 0.004 | 174 | 12 |
| 1.6 | 0.043 | 0.131 | 0.005 | 191 | 13.3 |
| 1.8 | 0.056 | 0.216 | 0.009 | 233 | 16.1 |
| 2.0 | 0.043 | 0.195 | 0.009 | 258 | 17.8 |
| 2.2 | 0.037 | 0.223 | 0.010 | 280 | 19.3 |
| 2.4 | 0.045 | 0.290 | 0.012 | 298 | 20.5 |
| 2.6 | 0.036 | 0.258 | 0.010 | 281 | 19.3 |
| 2.8 | 0.020 | 0.193 | 0.008 | 240 | 16.5 |
| 3.0 | 0.016 | 0.197 | 0.007 | 202 | 13.9 |
| 3.2 | 0.015 | 0.152 | 0.005 | 161 | 11.1 |
| 3.4 | 0.009 | 0.099 | 0.003 | 119 | 8.28 |
| 3.6 | 0.004 | 0.077 | 0.002 | 90.5 | 6.3 |
| 3.8 | 0.005 | 0.080 | 0.002 | 72.8 | 5.09 |
| 4.0 | 0.002 | 0.055 | 0.001 | 53.8 | 3.79 |
| 4.2 | 0.001 | 0.030 | 0.000 | 33.3 | 2.36 |
| 4.4 | 0.000 | 0.017 | 0.000 | 17.1 | 1.22 |
| 4.6 | 0.000 | 0.002 | 0.000 | 6.59 | 0.473 |
| 6.6 | 0.001 | 0.000 | 0.000 | 21.8 | 1.66 |
| 6.8 | 0.035 | 0.000 | 0.000 | 84.7 | 6.47 |
| 7.0 | 0.216 | 0.001 | 0.002 | 202 | 15.4 |
| 7.2 | 0.430 | 0.004 | 0.004 | 317 | 24.1 |
| 7.4 | 0.419 | 0.006 | 0.004 | 368 | 28 |
| 7.6 | 0.393 | 0.008 | 0.005 | 379 | 28.7 |
| 7.8 | 0.419 | 0.011 | 0.006 | 384 | 29 |
| 8.0 | 0.418 | 0.011 | 0.007 | 380 | 28.6 |
| 8.2 | 0.349 | 0.011 | 0.007 | 374 | 28 |
| 8.4 | 0.414 | 0.014 | 0.009 | 377 | 28.1 |
| 8.6 | 0.409 | 0.015 | 0.009 | 357 | 26.6 |
| 8.8 | 0.290 | 0.013 | 0.006 | 300 | 22.4 |
| 9.0 | 0.219 | 0.011 | 0.004 | 252 | 18.8 |
| 9.2 | 0.253 | 0.014 | 0.005 | 233 | 17.4 |
| 9.4 | 0.227 | 0.013 | 0.004 | 217 | 16.3 |
| 9.6 | 0.204 | 0.012 | 0.003 | 191 | 14.4 |
| 9.8 | 0.149 | 0.009 | 0.002 | 167 | 12.6 |
| 10.0 | 0.161 | 0.009 | 0.002 | 159 | 12 |
| 10.2 | 0.187 | 0.010 | 0.002 | 155 | 11.8 |
| 10.4 | 0.138 | 0.007 | 0.001 | 138 | 10.5 |
| 10.6 | 0.113 | 0.006 | 0.001 | 121 | 9.27 |
| 10.8 | 0.133 | 0.006 | 0.001 | 116 | 8.87 |
| 11.0 | 0.127 | 0.005 | 0.001 | 107 | 8.24 |
| 11.2 | 0.090 | 0.003 | 0.000 | 93.8 | 7.22 |
| 11.4 | 0.097 | 0.003 | 0.000 | 83.6 | 6.45 |
| 11.6 | 0.086 | 0.002 | 0.000 | 73.4 | 5.68 |
| 11.8 | 0.065 | 0.001 | 0.000 | 59.8 | 4.64 |
| 12.0 | 0.055 | 0.001 | 0.000 | 44.5 | 3.45 |
| 12.2 | 0.030 | 0.000 | 0.000 | 27.4 | 2.13 |
| 12.4 | 0.008 | 0.000 | 0.000 | 12.4 | 0.967 |
| 12.6 | 0.001 | 0.000 | 0.000 | 3.8 | 0.295 |
| 17.0 | 0.000 | 0.000 | 0.027 | 3360 | 134 |
| 17.2 | 0.000 | 0.000 | 1.046 | 14100 | 562 |
| 17.4 | 0.001 | 0.001 | 8.485 | 34900 | 1390 |
| 17.6 | 0.004 | 0.003 | 18.807 | 51700 | 2060 |
| 17.8 | 0.006 | 0.003 | 15.427 | 46700 | 1860 |
| 18.0 | 0.002 | 0.001 | 4.255 | 25500 | 1020 |
| 18.2 | 0.000 | 0.000 | 0.305 | 8360 | 332 |
| 18.4 | 0.000 | 0.000 | 0.005 | 1600 | 63.8 |

The peaks at 1.5 keV are below. A peak's place in LAK is the energy that has the same share of the electrons above it.

| Phase | Binding energy (eV) | In LAK (eV) | Height (b/eV per atom) | Made of |
| --- | --- | --- | --- | --- |
| Pb | 0.9 ± <0.1 | 0.9 | 236 | Pb p 67%, Pb d 19%, Pb s 13% |
| Pb | 2.4 ± <0.1 | 2.4 | 298 | Pb p 75%, Pb d 14%, Pb s 11% |
| Pb | 7.8 ± 0.3 | 8.1 | 384 | Pb s 92% |
| Pb | 17.7 ± 0.3 | 18.0 | 52300 | Pb d 100% |

### C, a competing phase

In r²SCAN, on a 17×17×6 mesh, the Fermi level is at 6.6692 eV. The settings and the last cycles are below, and then, as a sample of VASP's projections, those of the highest filled band at the first k-point. The atoms are 4 C, in that order.

```
ENCUT = 500
ISMEAR = 0
SIGMA = 0.1
METAGGA = R2SCAN
LORBIT = 1
RWIGS = 0.85

       N       E                     dE             d eps       ncg     rms          rms(c)
DAV:   4    -0.398460471965E+02   -0.68047E-05   -0.11542E-04  5696   0.995E-02    0.160E-02
DAV:   5    -0.398460487170E+02   -0.15205E-05   -0.17004E-06  4505   0.165E-02
   1 F= -.39846049E+02 E0= -.39846049E+02  d E =-.124825E-09

band     8 # energy    3.42843960 # occ.  2.00000000
ion      s     py     pz     px    dxy    dyz    dz2    dxz  x2-y2    tot
    1  0.000  0.157  0.000  0.052  0.004  0.000  0.000  0.000  0.011  0.224
    2  0.000  0.157  0.000  0.052  0.004  0.000  0.000  0.000  0.011  0.224
    3  0.000  0.157  0.000  0.052  0.004  0.000  0.000  0.000  0.011  0.224
    4  0.000  0.157  0.000  0.052  0.004  0.000  0.000  0.000  0.011  0.224
tot    0.000  0.629  0.000  0.210  0.014  0.000  0.000  0.000  0.043  0.896
```

In LAK, on a 17×17×6 mesh, the Fermi level is at 6.8440 eV. The settings and the last cycles are below, and then, as a sample of VASP's projections, those of the highest filled band at the first k-point. The atoms are 4 C, in that order.

```
ENCUT = 500
ISMEAR = 0
SIGMA = 0.1
METAGGA = LAK
LORBIT = 1
RWIGS = 0.85

       N       E                     dE             d eps       ncg     rms          rms(c)
DAV:   4    -0.379053808439E+02    0.38104E-05   -0.28356E-04  5626   0.165E-01    0.242E-02
DAV:   5    -0.379053828750E+02   -0.20311E-05   -0.23232E-05  5432   0.560E-02
   1 F= -.37905383E+02 E0= -.37905383E+02  d E =-.821165E-10

band     8 # energy    3.41743559 # occ.  2.00000000
ion      s     py     pz     px    dxy    dyz    dz2    dxz  x2-y2    tot
    1  0.000  0.052  0.000  0.157  0.011  0.000  0.000  0.000  0.004  0.223
    2  0.000  0.052  0.000  0.157  0.011  0.000  0.000  0.000  0.004  0.223
    3  0.000  0.052  0.000  0.157  0.011  0.000  0.000  0.000  0.004  0.223
    4  0.000  0.052  0.000  0.157  0.011  0.000  0.000  0.000  0.004  0.223
tot    0.000  0.209  0.000  0.626  0.043  0.000  0.000  0.000  0.014  0.893
```

The filled states of r²SCAN, per eV and atom, summed from VASP's projections with a Gaussian of standard deviation 0.15 eV, and the two spectra in barns per eV and atom, are below. Rows with next to no filled states are left out.

| Binding energy (eV) | C s | C p | C d | At 1.5 keV | At 6 keV |
| --- | --- | --- | --- | --- | --- |
| 0.2 | 0.000 | 0.004 | 0.000 | 0.119 | 0.000483 |
| 0.4 | 0.000 | 0.014 | 0.001 | 0.225 | 0.000924 |
| 0.6 | 0.000 | 0.016 | 0.001 | 0.322 | 0.00134 |
| 0.8 | 0.000 | 0.021 | 0.001 | 0.429 | 0.00178 |
| 1.0 | 0.000 | 0.032 | 0.002 | 0.537 | 0.00223 |
| 1.2 | 0.000 | 0.032 | 0.001 | 0.604 | 0.00253 |
| 1.4 | 0.000 | 0.028 | 0.001 | 0.715 | 0.00299 |
| 1.6 | 0.000 | 0.048 | 0.002 | 0.981 | 0.0041 |
| 1.8 | 0.000 | 0.075 | 0.003 | 1.3 | 0.00545 |
| 2.0 | 0.000 | 0.082 | 0.003 | 1.5 | 0.00633 |
| 2.2 | 0.000 | 0.078 | 0.003 | 1.62 | 0.00689 |
| 2.4 | 0.000 | 0.091 | 0.003 | 1.79 | 0.00766 |
| 2.6 | 0.000 | 0.106 | 0.004 | 1.99 | 0.00856 |
| 2.8 | 0.000 | 0.115 | 0.004 | 2.1 | 0.00904 |
| 3.0 | 0.000 | 0.103 | 0.004 | 2.13 | 0.00935 |
| 3.2 | 0.000 | 0.102 | 0.005 | 2.36 | 0.0111 |
| 3.4 | 0.000 | 0.143 | 0.007 | 2.93 | 0.0152 |
| 3.6 | 0.001 | 0.173 | 0.009 | 3.44 | 0.0188 |
| 3.8 | 0.001 | 0.173 | 0.009 | 3.62 | 0.0207 |
| 4.0 | 0.001 | 0.149 | 0.007 | 3.85 | 0.0253 |
| 4.2 | 0.003 | 0.147 | 0.007 | 4.55 | 0.0345 |
| 4.4 | 0.004 | 0.216 | 0.011 | 5.23 | 0.0418 |
| 4.6 | 0.004 | 0.204 | 0.010 | 4.96 | 0.0396 |
| 4.8 | 0.002 | 0.101 | 0.004 | 4.34 | 0.0343 |
| 5.0 | 0.002 | 0.148 | 0.006 | 5.31 | 0.0452 |
| 5.2 | 0.008 | 0.281 | 0.012 | 7.39 | 0.0706 |
| 5.4 | 0.011 | 0.212 | 0.010 | 7.82 | 0.0793 |
| 5.6 | 0.004 | 0.128 | 0.004 | 6.92 | 0.0687 |
| 5.8 | 0.005 | 0.222 | 0.007 | 7.19 | 0.0693 |
| 6.0 | 0.009 | 0.236 | 0.008 | 8.4 | 0.083 |
| 6.2 | 0.009 | 0.242 | 0.008 | 9.47 | 0.0971 |
| 6.4 | 0.011 | 0.250 | 0.007 | 10.9 | 0.117 |
| 6.6 | 0.014 | 0.260 | 0.007 | 13.2 | 0.146 |
| 6.8 | 0.023 | 0.397 | 0.011 | 14.5 | 0.16 |
| 7.0 | 0.012 | 0.316 | 0.007 | 12.9 | 0.139 |
| 7.2 | 0.008 | 0.236 | 0.005 | 11.6 | 0.129 |
| 7.4 | 0.016 | 0.186 | 0.005 | 13.9 | 0.174 |
| 7.6 | 0.034 | 0.221 | 0.007 | 17.4 | 0.23 |
| 7.8 | 0.030 | 0.253 | 0.006 | 17 | 0.226 |
| 8.0 | 0.014 | 0.185 | 0.004 | 13.8 | 0.181 |
| 8.2 | 0.016 | 0.106 | 0.003 | 13 | 0.177 |
| 8.4 | 0.029 | 0.131 | 0.004 | 15 | 0.211 |
| 8.6 | 0.027 | 0.149 | 0.004 | 16.7 | 0.236 |
| 8.8 | 0.026 | 0.155 | 0.003 | 18 | 0.255 |
| 9.0 | 0.033 | 0.168 | 0.004 | 19.4 | 0.281 |
| 9.2 | 0.043 | 0.128 | 0.005 | 18 | 0.265 |
| 9.4 | 0.016 | 0.041 | 0.002 | 13.4 | 0.199 |
| 9.6 | 0.008 | 0.050 | 0.001 | 13.6 | 0.201 |
| 9.8 | 0.039 | 0.138 | 0.003 | 21.1 | 0.314 |
| 10.0 | 0.068 | 0.184 | 0.005 | 25 | 0.375 |
| 10.2 | 0.028 | 0.085 | 0.002 | 19.2 | 0.288 |
| 10.4 | 0.007 | 0.023 | 0.001 | 14.7 | 0.221 |
| 10.6 | 0.035 | 0.083 | 0.002 | 19.2 | 0.291 |
| 10.8 | 0.063 | 0.130 | 0.004 | 23.7 | 0.361 |
| 11.0 | 0.031 | 0.080 | 0.002 | 21.4 | 0.327 |
| 11.2 | 0.026 | 0.046 | 0.001 | 19.6 | 0.303 |
| 11.4 | 0.047 | 0.062 | 0.002 | 22.2 | 0.345 |
| 11.6 | 0.046 | 0.061 | 0.002 | 24.5 | 0.384 |
| 11.8 | 0.048 | 0.053 | 0.002 | 25.4 | 0.398 |
| 12.0 | 0.048 | 0.051 | 0.002 | 25.9 | 0.406 |
| 12.2 | 0.048 | 0.057 | 0.002 | 26.9 | 0.422 |
| 12.4 | 0.053 | 0.059 | 0.002 | 29 | 0.455 |
| 12.6 | 0.062 | 0.060 | 0.002 | 31.5 | 0.495 |
| 12.8 | 0.058 | 0.060 | 0.002 | 34.6 | 0.544 |
| 13.0 | 0.079 | 0.082 | 0.002 | 37.9 | 0.597 |
| 13.2 | 0.079 | 0.076 | 0.002 | 37.2 | 0.586 |
| 13.4 | 0.050 | 0.051 | 0.001 | 33.4 | 0.525 |
| 13.6 | 0.063 | 0.075 | 0.001 | 31.6 | 0.496 |
| 13.8 | 0.061 | 0.061 | 0.001 | 29.1 | 0.457 |
| 14.0 | 0.046 | 0.042 | 0.001 | 22.1 | 0.348 |
| 14.2 | 0.015 | 0.016 | 0.000 | 15.3 | 0.242 |
| 14.4 | 0.013 | 0.006 | 0.000 | 18.2 | 0.29 |
| 14.6 | 0.070 | 0.028 | 0.002 | 30.4 | 0.487 |
| 14.8 | 0.100 | 0.038 | 0.003 | 37 | 0.592 |
| 15.0 | 0.043 | 0.015 | 0.001 | 34.9 | 0.559 |
| 15.2 | 0.060 | 0.017 | 0.002 | 39.6 | 0.635 |
| 15.4 | 0.113 | 0.035 | 0.003 | 52.9 | 0.848 |
| 15.6 | 0.138 | 0.046 | 0.003 | 60.2 | 0.965 |
| 15.8 | 0.111 | 0.039 | 0.003 | 54.4 | 0.871 |
| 16.0 | 0.072 | 0.024 | 0.002 | 43.1 | 0.691 |
| 16.2 | 0.060 | 0.019 | 0.001 | 37.9 | 0.607 |
| 16.4 | 0.072 | 0.022 | 0.001 | 42.5 | 0.681 |
| 16.6 | 0.115 | 0.035 | 0.002 | 49.8 | 0.799 |
| 16.8 | 0.108 | 0.032 | 0.002 | 48.4 | 0.776 |
| 17.0 | 0.061 | 0.017 | 0.001 | 40.4 | 0.648 |
| 17.2 | 0.064 | 0.016 | 0.001 | 38 | 0.61 |
| 17.4 | 0.081 | 0.020 | 0.001 | 43.6 | 0.7 |
| 17.6 | 0.112 | 0.026 | 0.002 | 48.4 | 0.779 |
| 17.8 | 0.093 | 0.021 | 0.001 | 45.2 | 0.726 |
| 18.0 | 0.057 | 0.012 | 0.001 | 40 | 0.644 |
| 18.2 | 0.079 | 0.014 | 0.001 | 42.4 | 0.682 |
| 18.4 | 0.106 | 0.018 | 0.002 | 47.1 | 0.757 |
| 18.6 | 0.094 | 0.015 | 0.001 | 45.8 | 0.737 |
| 18.8 | 0.066 | 0.010 | 0.001 | 42.7 | 0.688 |
| 19.0 | 0.088 | 0.011 | 0.001 | 44.5 | 0.717 |
| 19.2 | 0.103 | 0.012 | 0.001 | 46.6 | 0.752 |
| 19.4 | 0.080 | 0.008 | 0.001 | 45.4 | 0.733 |
| 19.6 | 0.085 | 0.007 | 0.001 | 45.3 | 0.731 |
| 19.8 | 0.097 | 0.007 | 0.001 | 46.5 | 0.75 |
| 20.0 | 0.087 | 0.005 | 0.001 | 46.5 | 0.751 |
| 20.2 | 0.091 | 0.004 | 0.001 | 46.3 | 0.748 |
| 20.4 | 0.092 | 0.003 | 0.001 | 44.9 | 0.726 |
| 20.6 | 0.084 | 0.002 | 0.001 | 39.2 | 0.634 |
| 20.8 | 0.059 | 0.001 | 0.001 | 28 | 0.453 |
| 21.0 | 0.022 | 0.000 | 0.000 | 14.8 | 0.239 |
| 21.2 | 0.003 | 0.000 | 0.000 | 5.32 | 0.086 |

The peaks at 1.5 keV are below. A peak's place in LAK is the energy that has the same share of the electrons above it.

| Phase | Binding energy (eV) | In LAK (eV) | Height (b/eV per atom) | Made of |
| --- | --- | --- | --- | --- |
| C | 4.5 ± 0.2 | 4.7 | 5.23 | C p 67%, C s 33% |
| C | 5.3 ± 0.2 | 5.5 | 7.91 | C p 51%, C s 49% |
| C | 6.8 ± 0.2 | 7.0 | 14.5 | C s 58%, C p 42% |
| C | 7.7 ± 0.2 | 7.9 | 17.8 | C s 77%, C p 23% |
| C | 9.0 ± 0.2 | 9.2 | 19.4 | C s 86%, C p 14% |
| C | 10.0 ± 0.2 | 10.2 | 25 | C s 90% |
| C | 10.8 ± 0.3 | 11.1 | 23.7 | C s 92% |
| C | 13.1 ± 0.3 | 13.4 | 38.3 | C s 96% |
| C | 14.8 ± 0.4 | 15.2 | 37 | C s 99% |
| C | 15.6 ± 0.4 | 16.0 | 60.2 | C s 99% |
| C | 16.7 ± 0.3 | 17.0 | 50.5 | C s 99% |
| C | 17.6 ± 0.3 | 17.9 | 48.4 | C s 99% |
| C | 18.5 ± 0.3 | 18.8 | 47.2 | C s 99% |
| C | 19.2 ± 0.4 | 19.6 | 46.6 | C s 100% |
| C | 19.9 ± 0.4 | 20.3 | 46.6 | C s 100% |

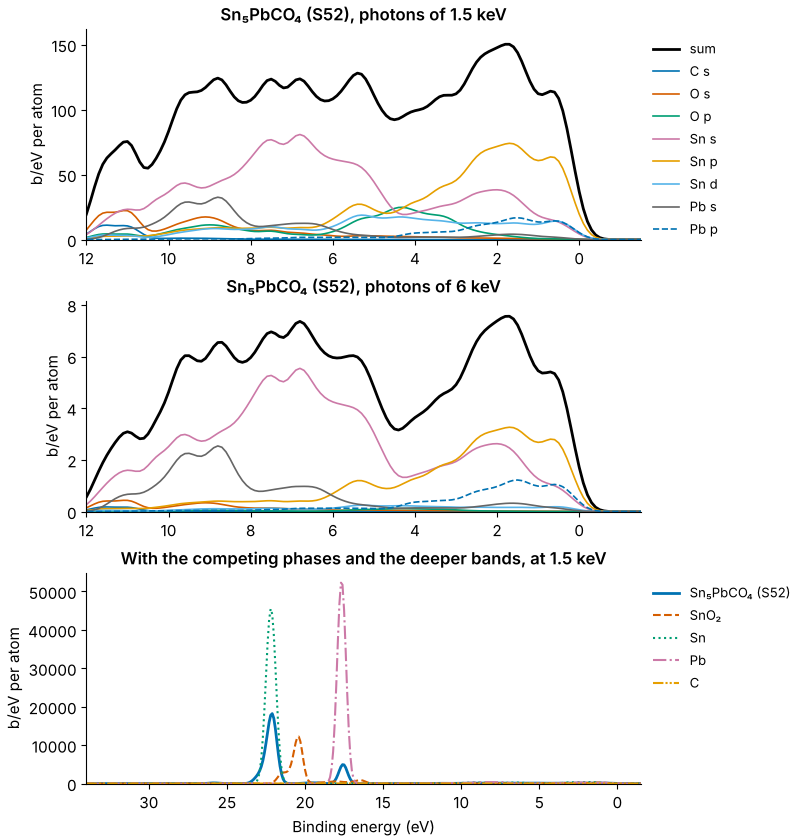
The valence photoemission of Sn5PbCO4 (S52) in r²SCAN without spin–orbit coupling, by orbital at two photon energies, and beside its competing phases. Each crystal's energies are counted from its own valence top, or Fermi level if it has no gap, and lines are drawn 0.6 eV wide. The first two panels are scaled to the upper band, so a deeper peak may run off them.

### Wall times

Each is the whole time from the start to the converged result. Like runs can differ several times over from one machine to another.

```
VASP, r²SCAN, valence states, Sn5PbCO4 (S52), 44 atoms, 500 eV, 5×4×3 k-points: 100.2 min on 16 virtual CPU cores (AMD EPYC)
VASP, LAK, valence states, Sn5PbCO4 (S52), 44 atoms, 500 eV, 5×4×3 k-points: 99.4 min on 16 virtual CPU cores (AMD EPYC)
VASP, r²SCAN, valence states, SnO2, 6 atoms, 500 eV, 9×6×6 k-points: 0.93 min on 16 virtual CPU cores (Intel(R) Xeon(R) Processor @ 2.80GHz)
VASP, LAK, valence states, SnO2, 6 atoms, 500 eV, 9×6×6 k-points: 0.53 min on 16 virtual CPU cores (AMD EPYC)
VASP, r²SCAN, valence states, Sn, 2 atoms, 500 eV, 10×10×10 k-points: 0.42 min on 16 virtual CPU cores (AMD EPYC)
VASP, LAK, valence states, Sn, 2 atoms, 500 eV, 10×10×10 k-points: 0.23 min on 16 virtual CPU cores (AMD EPYC)
VASP, r²SCAN, valence states, Pb, 1 atoms, 500 eV, 13×13×13 k-points: 0.15 min on 16 virtual CPU cores (Intel(R) Xeon(R) Processor)
VASP, LAK, valence states, Pb, 1 atoms, 500 eV, 13×13×13 k-points: 0.37 min on 16 virtual CPU cores (Intel(R) Xeon(R) Processor @ 2.80GHz)
VASP, r²SCAN, valence states, C, 4 atoms, 500 eV, 17×17×6 k-points: 0.20 min on 16 virtual CPU cores (AMD EPYC)
VASP, LAK, valence states, C, 4 atoms, 500 eV, 17×17×6 k-points: 0.18 min on 16 virtual CPU cores (AMD EPYC)
```

## Surface energies, cleavage and equilibrium shape of Sn₅PbCO₄, polymorph S52

### Set-up

The slabs are cut from polymorph S52, as DFT relaxed it. Miller indices refer to the conventional P1 cell with a = 7.476, b = 9.041 and c = 14.177 Å, α = 77.0°, β = 87.1° and γ = 89.0°.

A face's energy γ is what it costs to make a unit of its area, found from a slab with two faces: γ = (E_slab − N e_crystal)/2A, where the slab has N atoms and A is the area of one side. It sets which faces a crystal shows, where it cleaves, and how much small particles or thin films pay for their surface.

The many faces and cuts are ranked first in PET-MAD, an open machine-learned potential trained on r²SCAN, with the D3 dispersion correction added. The faces tried are the lattice's densest planes and those whose planes of atoms lie furthest apart. Each is cut between every two planes of atoms, through a plane whose atoms can be shared between the two sides, and along the path that breaks the weakest bonds, which needn't be flat. Every slab has the crystal's own composition. The lowest cuts are relaxed with their middle held, first in their own symmetry and then after a random shake of 0.1 Å.

### The ranking in PET-MAD

| Face | Spacing of lattice planes (Å) | Widest empty space between planes of atoms (Å) | Faces of its kind, with their opposites |
| --- | --- | --- | --- |
| (001) | 13.80 | 2.57 | 2 |
| (010) | 8.81 | 0.67 | 2 |
| (011) | 8.32 | 0.77 | 2 |
| (100) | 7.47 | 1.14 | 2 |
| (0 1 −1) | 6.76 | 0.42 | 2 |
| (101) | 6.70 | 0.55 | 2 |
| (1 0 −1) | 6.44 | 0.54 | 2 |
| (012) | 6.14 | 0.77 | 2 |
| (110) | 5.71 | 0.52 | 2 |
| (1 −1 0) | 5.68 | 0.57 | 2 |
| (021) | 4.50 | 0.88 | 2 |

For the cuts that were relaxed the program returned the following, with energies in J/m². Each relaxation has at most 90 steps, and a shake is kept only if it gains over 0.02 J/m² and 4%. A result is rejected if an atom moves over 3 Å, atoms come too close, the slab swells by 2.4 Å or its surface energy falls below −0.03 J/m², which may also drop a real reconstruction. Broken bonds are counted for one surface cell, whose area is given. A bond's cutoff is put in the widest gap among that pair's distances in the crystal, between 1.15 and 1.4 times the shortest, which gives 1.61 Å for O–C, 3.32 Å for Pb–O, 2.50 Å for Sn–O, 3.79 Å for Pb–Sn and 3.87 Å for Sn–Sn.

| Face | Atoms | Area (Å²) | Like sides | Broken bonds | Largest move (Å) | As cut | Relaxed | Shaken |
| --- | --- | --- | --- | --- | --- | --- | --- | --- |
| (001) | 44 | 67.6 | no | 3 Sn–Sn | 0.20 | 0.174 | 0.153 | 0.153 |
| (001) | 44 | 67.6 | no | 4 Pb–Sn, 3 Pb–O, 2 Sn–Sn | 0.34 | 0.226 | 0.184 | 0.184 |
| (001) | 88 | 135.2 | no | 10 Pb–Sn, 4 Pb–O, 4 Sn–Sn | 0.75 | 0.323 | 0.240 | 0.240 |
| (001) | 44 | 67.6 | no | 6 Pb–Sn, 1 Pb–O, 2 Sn–Sn | 0.77 | 0.438 | 0.330 | 0.330 |
| (101) | 88 | 139.1 | no | 14 Sn–Sn, 5 Pb–Sn, 2 Sn–O, 1 Pb–O | 0.98 | 0.517 | 0.368 | 0.368 |
| (101) | 88 | 139.1 | no | 2 Sn–O, 13 Sn–Sn, 4 Pb–Sn, 1 Pb–O | 1.19 | 0.543 | 0.372 | 0.372 |
| (0 1 −1) | 88 | 137.8 | no | 2 Pb–O, 4 Sn–O, 5 Pb–Sn, 10 Sn–Sn | 2.58 | 0.668 | 0.378 | 0.377 |
| (1 0 −1) | 88 | 144.8 | no | 5 Pb–Sn, 17 Sn–Sn, 2 Sn–O | 1.56 | 0.559 | 0.385 | 0.385 |
| (100) | 88 | 124.9 | no | 14 Sn–Sn, 4 Pb–Sn, 1 Pb–O, 2 Sn–O | 2.09 | 0.573 | 0.388 | 0.388 |
| (101) | 88 | 139.1 | no | 5 Pb–Sn, 14 Sn–Sn, 2 Sn–O, 1 Pb–O | 1.17 | 0.575 | 0.389 | 0.388 |
| (100) | 176 | 249.7 | no | 28 Sn–Sn, 8 Pb–Sn, 2 Pb–O, 4 Sn–O | 2.04 | 0.593 | 0.393 | 0.380 |
| (101) | 176 | 278.2 | no | 9 Pb–Sn, 27 Sn–Sn, 4 Sn–O, 2 Pb–O | 1.46 | 0.577 | 0.397 | 0.396 |
| (1 0 −1) | 88 | 144.8 | no | 2 Sn–O, 17 Sn–Sn, 7 Pb–Sn | 1.62 | 0.632 | 0.399 | 0.399 |
| (101) | 88 | 139.1 | no | 2 Sn–O, 14 Sn–Sn, 4 Pb–Sn, 1 Pb–O | 1.03 | 0.536 | 0.399 | 0.399 |
| (100) | 88 | 124.9 | no | 14 Sn–Sn, 4 Pb–Sn, 1 Pb–O, 2 Sn–O | 1.94 | 0.570 | 0.405 | 0.405 |
| (101) | 88 | 139.1 | no | 2 Sn–O, 13 Sn–Sn, 6 Pb–Sn | 1.05 | 0.547 | 0.406 | 0.406 |
| (100) | 88 | 124.9 | no | 2 Sn–O, 14 Sn–Sn, 5 Pb–Sn | 0.98 | 0.549 | 0.407 | 0.407 |
| (110) | 176 | 326.5 | no | 8 Sn–O, 28 Sn–Sn, 10 Pb–Sn, 2 Pb–O | 0.99 | 0.565 | 0.415 | 0.415 |
| (110) | 88 | 163.2 | no | 4 Sn–O, 14 Sn–Sn, 5 Pb–Sn, 1 Pb–O | 0.99 | 0.566 | 0.415 | 0.415 |
| (110) | 88 | 163.2 | no | 3 Sn–O, 16 Sn–Sn, 5 Pb–Sn | 1.10 | 0.566 | 0.416 | 0.416 |
| (1 −1 0) | 88 | 164.1 | no | 4 Sn–O, 17 Sn–Sn, 5 Pb–Sn | 2.39 | 0.591 | 0.418 | 0.417 |
| (1 −1 0) | 88 | 164.1 | no | 5 Sn–O, 17 Sn–Sn, 6 Pb–Sn | 2.26 | 0.693 | 0.418 | 0.418 |
| (010) | 88 | 105.8 | no | 4 Sn–Sn, 4 Sn–O, 11 Pb–Sn, 1 Pb–O | 2.59 | 0.692 | 0.427 | 0.425 |
| (1 −1 0) | 88 | 164.1 | no | 3 Sn–O, 4 Pb–Sn, 1 Pb–O, 15 Sn–Sn | 1.68 | 0.583 | 0.428 | 0.427 |
| (011) | 88 | 112.0 | no | 19 Sn–Sn, 4 Sn–O | 1.68 | 0.804 | 0.435 | 0.431 |
| (1 0 −1) | 88 | 144.8 | no | 17 Sn–Sn, 5 Pb–Sn, 3 Sn–O, 1 Pb–O | 1.33 | 0.632 | 0.445 | 0.445 |
| (0 1 −1) | 176 | 275.6 | no | 7 Sn–O, 1 O–C, 4 Pb–O, 10 Pb–Sn, 20 Sn–Sn | 1.93 | 0.775 | 0.445 | 0.433 |
| (012) | 88 | 151.8 | no | 12 Pb–Sn, 5 Sn–O, 9 Sn–Sn | 1.52 | 0.652 | 0.446 | 0.446 |
| (011) | 176 | 224.1 | no | 22 Pb–Sn, 1 Pb–O, 6 Sn–O, 12 Sn–Sn | 1.21 | 0.671 | 0.448 | 0.447 |
| (1 0 −1) | 176 | 289.6 | no | 34 Sn–Sn, 10 Pb–Sn, 6 Sn–O, 2 Pb–O | 1.34 | 0.616 | 0.449 | 0.449 |
| (011) | 88 | 112.0 | no | 3 Sn–O, 11 Pb–Sn, 6 Sn–Sn | 1.14 | 0.666 | 0.451 | 0.451 |
| (1 0 −1) | 88 | 144.8 | no | 17 Sn–Sn, 5 Pb–Sn, 3 Sn–O, 1 Pb–O | 1.07 | 0.599 | 0.455 | 0.455 |
| (011) | 88 | 112.0 | no | 11 Pb–Sn, 1 Pb–O, 3 Sn–O, 6 Sn–Sn | 1.12 | 0.677 | 0.455 | 0.455 |
| (010) | 176 | 211.7 | no | 10 Sn–Sn, 8 Sn–O, 22 Pb–Sn, 2 Pb–O | 2.49 | 0.797 | 0.490 | 0.456 |
| (1 −1 0) | 88 | 164.1 | no | 5 Sn–O, 20 Sn–Sn, 6 Pb–Sn | 1.48 | 0.643 | 0.469 | 0.469 |
| (0 1 −1) | 88 | 137.8 | no | 8 Pb–Sn, 9 Sn–Sn, 2 Sn–O | 1.53 | 0.726 | 0.471 | 0.471 |
| (021) | 132 | 207.2 | no | 8 Sn–O, 22 Sn–Sn, 10 Pb–Sn | 2.72 | 0.829 | 0.513 | 0.491 |
| (0 1 −1) | 88 | 137.8 | no | 8 Pb–Sn, 12 Sn–Sn, 7 Sn–O | 1.70 | 0.816 | 0.491 | 0.489 |
| (012) | 88 | 151.8 | no | 2 Sn–O, 13 Sn–Sn, 4 Pb–Sn | 1.76 | 0.669 | 0.499 | 0.483 |
| (012) | 176 | 303.5 | no | 9 Sn–O, 1 O–C, 24 Pb–Sn, 18 Sn–Sn | 1.86 | 0.776 | 0.502 | 0.501 |
| (1 −1 0) | 88 | 164.1 | no | 13 Sn–Sn, 4 Sn–O, 5 Pb–Sn, 1 Pb–O | 2.03 | 0.740 | 0.502 | 0.502 |
| (010) | 176 | 211.7 | no | 29 Sn–Sn, 5 Sn–O | 1.70 | 0.795 | 0.502 | 0.499 |
| (012) | 88 | 151.8 | no | 2 Sn–O, 12 Sn–Sn, 7 Pb–Sn | 1.77 | 0.683 | 0.506 | 0.488 |
| (010) | 88 | 105.8 | no | 2 Sn–O, 4 Pb–Sn, 10 Sn–Sn | 1.56 | 0.808 | 0.506 | 0.506 |
| (010) | 176 | 211.7 | no | 30 Sn–Sn, 2 Pb–Sn, 6 Sn–O | 1.17 | 0.774 | 0.509 | 0.505 |
| (021) | 132 | 207.2 | no | 8 Sn–O, 23 Sn–Sn, 9 Pb–Sn | 1.84 | 0.845 | 0.512 | 0.496 |
| (010) | 88 | 105.8 | no | 2 Sn–O, 7 Pb–Sn, 9 Sn–Sn | 1.68 | 0.832 | 0.516 | 0.516 |
| (012) | 88 | 151.8 | no | 2 Sn–O, 9 Sn–Sn, 12 Pb–Sn | 1.62 | 0.731 | 0.530 | 0.530 |
| (011) | 88 | 112.0 | no | 2 Sn–O, 9 Sn–Sn, 7 Pb–Sn | 1.58 | 0.840 | 0.544 | 0.544 |
| (0 1 −1) | 88 | 137.8 | no | 4 Pb–Sn, 13 Sn–Sn, 2 Sn–O | 1.94 | 0.727 | 0.547 | 0.547 |
| (0 1 −1) | 88 | 137.8 | no | 7 Pb–Sn, 12 Sn–Sn, 2 Sn–O | 1.98 | 0.752 | 0.559 | 0.559 |
| (011) | 88 | 112.0 | no | 2 Sn–O, 4 Pb–Sn, 10 Sn–Sn | 1.60 | 0.821 | 0.560 | 0.559 |
| (012) | 88 | 151.8 | no | 15 Pb–Sn, 8 Sn–Sn, 2 Sn–O, 3 Pb–O | 1.22 | 0.739 | 0.582 (cut to 40 steps, as more were rejected) | rejected |
| (021) | 132 | 207.2 | no | 4 Sn–O, 20 Sn–Sn, 8 Pb–Sn | 1.69 | 0.852 | 0.640 | 0.640 |
| (021) | 132 | 207.2 | no | 4 Sn–O, 18 Sn–Sn, 14 Pb–Sn | 1.63 | 0.875 | 0.655 | 0.655 |

A face's best cut is its lowest, though a tie within 5% goes to one with like sides, and then to the one with fewest atoms. The whole ranking took 22 minutes on a machine with 16 CPU cores.

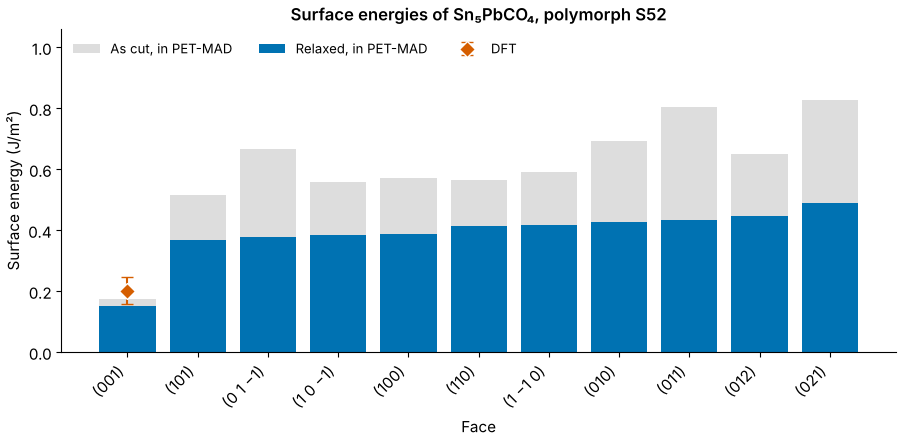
The energy of each face's best cut, before and after relaxing in PET-MAD, and in DFT for the faces that were run there, with their numerical errors where those are larger than the markers.

### The equilibrium shape

By Wulff's construction, the shape of least surface energy for its volume has each face at a distance from the centre in proportion to its γ. A face whose plane lies outside the others' doesn't appear. Where a slab's sides differ, both get their mean energy.

| Face | γ (J/m²) | Share of the area |
| --- | --- | --- |
| (001) | 0.153 | 53% |
| (101) | 0.368 | 6% |
| (0 1 −1) | 0.378 | 3% |
| (1 0 −1) | 0.385 | 2% |
| (100) | 0.388 | 6% |
| (110) | 0.415 | 9% |
| (1 −1 0) | 0.418 | 9% |
| (010) | 0.427 | 6% |
| (011) | 0.435 | 5% |
| (012) | 0.446 | none |
| (021) | 0.491 | none |

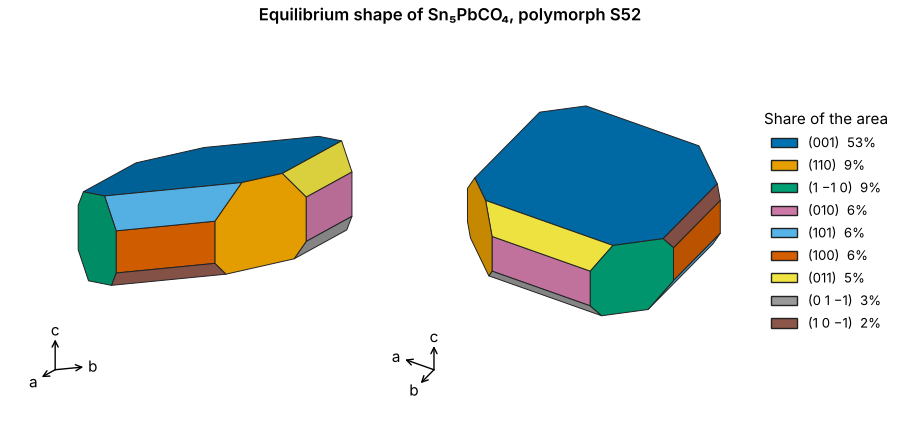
The equilibrium shape by Wulff's construction from PET-MAD's surface energies, seen from two directions. Faces that symmetry makes equal share a colour with their opposites, and the arrows are the cell's edges.

The mean over the area is Σ share × γ = 0.272 J/m², and the faces' spread about it is 47% of that. With the distances in units of γ, the shape has an area of 1.885 and a volume of 0.1706, so its shape factor A/V^(2/3) is 6.13, against (36π)^(1/3) = 4.84 for a sphere. The crystal has 21.19 Å³ an atom, so a particle whose volume is that of a cube of side L has a surface energy per atom of 16.95 meV/Å² × 6.13 × 21.19 Å³/L, which is 44 meV for 5 nm, 11 meV for 20 nm and 2 meV for 100 nm.

### Slabs in DFT

The face (001) is calculated in r²SCAN+rVV10, in VASP with a 600 eV cutoff. As it is calculated here, without spin or U, the crystal is a metal, so its levels are smeared by a Gaussian of 0.1 eV, and the energies used are energy(sigma->0). Each run starts from PET-MAD's slab. After each DFT point, the next geometry is the least of PET-MAD's energy with its slope corrected to DFT's forces, within 0.2 Å.

#### The (001) face

The slab has 44 atoms in 1 repeat of the crystal, and as cut is 11.2 Å thick between its outermost atoms, with 14.4 Å of vacuum. Its surface cell is 7.476 by 9.041 Å at 89.0°, with an area of 67.58 Å², and its k-mesh is 5×4×1. The cut breaks 3 Sn–Sn bonds in each surface cell. Its two sides differ, so a dipole correction is applied, and the energy is the mean of the two. The 17 atoms nearest the middle are held.

The crystal itself is calculated first, in a cell with the same surface vectors and a 5×4×3 mesh, so that errors of the mesh cancel. VASP printed:

```
  FREE ENERGIE OF THE ION-ELECTRON SYSTEM (eV)
  ---------------------------------------------------
  free  energy   TOTEN  =      -875.84590990 eV

  energy  without entropy=     -875.82502841  energy(sigma->0) =     -875.83546915

 POSITION                                       TOTAL-FORCE (eV/Angst)
 -----------------------------------------------------------------------------------
      6.26878      9.35216      4.34019        -0.001671      0.003056     -0.005305
      5.71749      5.01903      2.44761        -0.005602     -0.004938      0.008360
      1.32229      4.64191      4.02991        -0.004561     -0.003561     -0.000775
      2.05137      9.11383      3.42199        -0.002496      0.004063      0.001224
      5.89998      3.73389      2.48026        -0.001984     -0.003594     -0.003753
      6.03385      8.19436      3.84207        -0.005207      0.000048      0.004537
      5.03457      5.56744      3.39218         0.001245     -0.002933     -0.001406
      2.31177      5.06719      4.74583         0.015317      0.006279      0.003765
      6.15226      5.70393      1.45790         0.007767      0.009636     -0.014658
      6.62246      1.25175      3.55800        -0.003310     -0.000775     -0.002437
      3.79129      7.43420      5.66334        -0.019004     -0.008689      0.006785
      4.89525      1.09004      1.36750        -0.003837     -0.005414     -0.013432
      1.80257      7.83697      3.33765         0.005372     -0.009570     -0.004102
      1.16538      3.35688      3.92793         0.005608     -0.008181     -0.008277
      2.01569      9.60667      4.60688        -0.007779      0.004597      0.007612
      6.03165      9.66372      5.53674         0.003325      0.001653      0.004087
      2.13053      0.73749      2.36566        -0.002433      0.001642     -0.001986
      0.50410      5.45193      3.49693        -0.016782      0.010502     -0.002493
      3.98552      2.42519      3.98426         0.002966     -0.001692     -0.001837
      7.01092      8.28894      1.29637        -0.000344     -0.000501      0.001786
      6.98110      1.35390      1.28518         0.005586      0.005793      0.006721
      3.49586      2.50526      1.92667        -0.003194     -0.005899      0.001776
      1.80238      7.09850      5.48682        -0.002823      0.000561     -0.013214
      5.59419      6.57530      5.27841         0.005940     -0.002482      0.002121
      5.87151     11.11834     12.13495         0.033436     -0.027778      0.004729
      2.07560      6.74414      9.37843         0.038761     -0.119854     -0.005893
      7.74596      4.52104     11.13892         0.019941     -0.013546      0.007162
      6.12019      7.21846      9.29302        -0.029930     -0.022069     -0.022848
      0.61249      4.34556      8.12467         0.016151     -0.010787     -0.008977
      2.52222     11.82382     12.46515        -0.030857      0.043140     -0.020170
      4.35784      5.03723      8.13792        -0.041014      0.031354     -0.005258
      0.82113      6.67628      1.46859         0.005750     -0.000730      0.007251
      4.88958      7.96997      1.42295        -0.007929     -0.004670      0.012495
      5.89654      3.06129      4.61759         0.000951      0.004198      0.008490
      2.51846      2.49191      5.42968         0.008339      0.000206     -0.011447
      4.22253      4.75970     11.15941         0.061295     -0.002361      0.008879
      5.78862      2.58510      9.15753        -0.067391      0.067987      0.001047
      4.18716      8.98317     10.98869        -0.034076      0.016802     -0.000502
      0.75498      9.51304     11.18764         0.017035      0.120805      0.040989
      2.46514      2.33583      9.46388         0.014158     -0.038974      0.014072
      6.17679      6.94798     12.43054        -0.039145     -0.067303      0.012719
      7.93307      9.36241      8.01752         0.041993      0.024582     -0.035475
      2.24271      7.09557     12.51043        -0.013072      0.013767      0.011049
      4.05870      8.97623      7.62456         0.033505     -0.004371      0.006591
 -----------------------------------------------------------------------------------
    total drift:                               -0.007563     -0.007082      0.016407
```

Its 44 atoms have −875.8355 eV, or −19.90535 eV each, and its largest force is 0.129 eV/Å. Those leftover forces are taken off the slab's, and the work that they do is added back to its energy, so that only the face moves the atoms.

The slab's point 1:

```
       N       E                     dE             d eps       ncg     rms          rms(c)
DAV:   1    -0.873913067019E+03   -0.87391E+03   -0.91120E+00 11355   0.374E+01    0.243E+00
DAV:   2    -0.874069617304E+03   -0.15655E+00   -0.21275E+00 12405   0.108E+01    0.217E+00
DAV:   3    -0.874060895144E+03    0.87222E-02   -0.22340E-01 12540   0.409E+00    0.166E+00
DAV:   4    -0.874078967262E+03   -0.18072E-01   -0.30101E-01 12540   0.678E+00    0.847E-01
DAV:   5    -0.874091718577E+03   -0.12751E-01   -0.11942E-01 12060   0.290E+00    0.747E-01
DAV:   6    -0.874093409002E+03   -0.16904E-02   -0.22505E-02 12540   0.180E+00    0.488E-01
DAV:   7    -0.874092035822E+03    0.13732E-02   -0.15567E-02 12540   0.175E+00    0.210E-01
DAV:   8    -0.874092966948E+03   -0.93113E-03   -0.73276E-03 12540   0.753E-01    0.148E-01
DAV:   9    -0.874092705387E+03    0.26156E-03   -0.15155E-03 11580   0.371E-01    0.110E-01
DAV:  10    -0.874092937595E+03   -0.23221E-03   -0.11593E-03 10395   0.318E-01    0.410E-02
DAV:  11    -0.874093006279E+03   -0.68685E-04   -0.65834E-04 10455   0.244E-01    0.342E-02
DAV:  12    -0.874093370394E+03   -0.36412E-03   -0.34936E-04 10245   0.165E-01    0.322E-02
DAV:  13    -0.874093744484E+03   -0.37409E-03   -0.12754E-04  6645   0.117E-01    0.170E-02
DAV:  14    -0.874094061686E+03   -0.31720E-03   -0.16582E-04  7830   0.123E-01    0.131E-02
DAV:  15    -0.874094264961E+03   -0.20328E-03   -0.69440E-05  6630   0.795E-02    0.910E-03
DAV:  16    -0.874094459744E+03   -0.19478E-03   -0.22593E-04  7245   0.867E-02    0.847E-03
DAV:  17    -0.874094525998E+03   -0.66254E-04   -0.55048E-05  7485   0.564E-02    0.788E-03
DAV:  18    -0.874094547509E+03   -0.21512E-04   -0.13770E-05  5700   0.389E-02    0.640E-03
DAV:  19    -0.874094571909E+03   -0.24399E-04   -0.29167E-05  6030   0.540E-02    0.562E-03
DAV:  20    -0.874094594311E+03   -0.22403E-04   -0.59577E-06  5115   0.350E-02    0.438E-03
DAV:  21    -0.874094627460E+03   -0.33149E-04   -0.55157E-06  5025   0.389E-02    0.373E-03
DAV:  22    -0.874094678952E+03   -0.51492E-04   -0.11218E-05  5355   0.389E-02    0.295E-03
DAV:  23    -0.874094705548E+03   -0.26596E-04   -0.71147E-06  5205   0.314E-02    0.204E-03
DAV:  24    -0.874094726574E+03   -0.21026E-04   -0.45843E-06  4935   0.273E-02    0.178E-03
DAV:  25    -0.874094752836E+03   -0.26263E-04   -0.75198E-06  5115   0.319E-02    0.144E-03
DAV:  26    -0.874094762066E+03   -0.92300E-05   -0.37573E-06  5115   0.211E-02
   1 F= -.87409476E+03 E0= -.87408241E+03  d E =-.247075E-01

  FREE ENERGIE OF THE ION-ELECTRON SYSTEM (eV)
  ---------------------------------------------------
  free  energy   TOTEN  =      -874.09476207 eV

  energy  without entropy=     -874.07005455  energy(sigma->0) =     -874.08240831

 dipolmoment           0.000000      0.000000      0.368411 electrons x Angstroem

 POSITION                                       TOTAL-FORCE (eV/Angst)
 -----------------------------------------------------------------------------------
      5.77178      5.01376      8.35674        -0.104884     -0.089836      0.197124
      1.90964      0.07528      9.34711        -0.080839     -0.009935      0.335193
      1.35312      4.63950      9.92018         0.225953     -0.082442      0.116443
      6.11668      0.31267     10.26501        -0.324073      0.629114      0.166022
      7.06647      8.29004      7.20169        -0.100505     -0.033555     -0.135675
      4.93306      1.07522      7.33617         0.049093     -0.141129     -0.094508
      6.24172      5.67826      7.37125         0.024102      0.190901     -0.069394
      2.15778      0.73618      8.29198        -0.003919     -0.014417     -0.140577
      5.93202      3.72821      8.41718        -0.031631      0.039202     -0.166702
      1.80506      7.83633      9.25811         0.061272      0.076936     -0.235816
      5.07305      5.59366      9.27694         0.029472     -0.049674     -0.372090
      0.56193      5.45271      9.34284        -0.077462      0.074921     -0.141447
      6.66116      1.23239      9.49138         0.087273      0.011838     -0.166419
      5.94886      8.21529      9.73475        -0.060180      0.004870     -0.190574
      1.18767      3.35852      9.82324        -0.058394      0.061120     -0.157800
      3.99711      2.41664      9.90986         0.030500     -0.002302     -0.325574
      1.86358      0.56718     10.53171         0.008128     -0.175860     -0.386429
      2.31177      5.06719     10.67066        -0.008787     -0.057496     -0.188052
      5.87954      0.62423     11.46156         0.195909     -0.431911     -0.655324
      3.79129      7.43420     11.58816         0.044831     -0.105576     -0.238613
      7.01048      1.37232      7.21461        -0.014847      0.052303      0.244081
      4.99509      7.97218      7.51716         0.104851      0.033309      0.257915
      0.86882      6.65389      7.39988         0.015508     -0.041253      0.202691
      3.51409      2.50506      7.84999         0.022131      0.034646      0.236500
      5.89654      3.06129     10.54241         0.063534      0.070086      0.343729
      5.59419      6.57530     11.20323        -0.091744     -0.186459      0.554141
      2.51846      2.49191     11.35450        -0.003870      0.048399      0.463874
      1.80237      7.09850     11.41164        -0.030923     -0.000311      0.404311
      0.61249      4.34556     14.04949         0.004425     -0.008967     -0.036230
      4.35784      5.03723     14.06275        -0.034231      0.015272      0.007885
      5.78862      2.58510     15.08235        -0.036155     -0.005016      0.278986
      6.12019      7.21846     15.21784        -0.072945     -0.043413     -0.211403
      2.07560      6.74414     15.30325         0.061371     -0.099093     -0.147004
      2.46514      2.33583     15.38870        -0.054635     -0.072770      0.073957
      4.05965      0.02467     16.92195        -0.025892      0.060797      0.022087
      0.26673      4.45278     17.06312        -0.017028     -0.044426     -0.011041
      4.15132      4.69362     17.08703         0.081859     -0.036249     -0.026890
      0.50814      0.42206     17.09265         0.038325      0.203621      0.005352
      5.74711      2.16236     18.22449         0.041497     -0.059273     -0.096511
      2.29229      2.64987     18.43612         0.010034      0.096948     -0.125384
      4.05870      8.97623     13.54938        -0.004424      0.074293      0.312647
      0.30535      0.32292     13.94234         0.076085      0.070534      0.005868
      6.17523      6.89820     18.26907        -0.040618     -0.121352      0.055352
      2.26485      7.07971     18.35885         0.001833      0.063604      0.035301
 -----------------------------------------------------------------------------------
    total drift:                               -0.007703     -0.011617      0.034660
```

The slab's point 2, which is its lowest:

```
       N       E                     dE             d eps       ncg     rms          rms(c)
DAV:   1    -0.871017448085E+03   -0.87102E+03   -0.55062E+02  9675   0.963E+01    0.334E+00
DAV:   2    -0.873968933015E+03   -0.29515E+01   -0.28185E+01 11535   0.338E+01    0.108E+00
DAV:   3    -0.874148056757E+03   -0.17912E+00   -0.15576E+00 12465   0.940E+00    0.987E-01
DAV:   4    -0.874156980787E+03   -0.89240E-02   -0.14953E-01 12510   0.283E+00    0.937E-01
DAV:   5    -0.874151122081E+03    0.58587E-02   -0.25857E-02 12540   0.251E+00    0.590E-01
DAV:   6    -0.874147572614E+03    0.35495E-02   -0.25583E-02 12540   0.431E+00    0.175E-01
DAV:   7    -0.874148588677E+03   -0.10161E-02   -0.15064E-02 12450   0.123E+00    0.168E-01
DAV:   8    -0.874148521743E+03    0.66934E-04   -0.29214E-03 12255   0.558E-01    0.149E-01
DAV:   9    -0.874148487075E+03    0.34668E-04   -0.45953E-04 11070   0.205E-01    0.120E-01
DAV:  10    -0.874148393642E+03    0.93434E-04   -0.15651E-04  9105   0.232E-01    0.805E-02
DAV:  11    -0.874148375214E+03    0.18427E-04   -0.77914E-04 11730   0.369E-01    0.605E-02
DAV:  12    -0.874148389981E+03   -0.14767E-04   -0.22239E-04  9585   0.133E-01    0.393E-02
DAV:  13    -0.874148408533E+03   -0.18552E-04   -0.65134E-05  7545   0.996E-02    0.239E-02
DAV:  14    -0.874148469480E+03   -0.60946E-04   -0.55428E-05  6780   0.161E-01    0.159E-02
DAV:  15    -0.874148511277E+03   -0.41797E-04   -0.37805E-05  6225   0.110E-01    0.129E-02
DAV:  16    -0.874148571659E+03   -0.60382E-04   -0.33059E-05  6165   0.115E-01    0.636E-03
DAV:  17    -0.874148601945E+03   -0.30286E-04   -0.37118E-05  5910   0.806E-02    0.103E-02
DAV:  18    -0.874148618337E+03   -0.16392E-04   -0.22385E-05  5550   0.590E-02    0.109E-02
DAV:  19    -0.874148623418E+03   -0.50810E-05   -0.15028E-05  5310   0.434E-02
   1 F= -.87414862E+03 E0= -.87413747E+03  d E =-.223163E-01

  FREE ENERGIE OF THE ION-ELECTRON SYSTEM (eV)
  ---------------------------------------------------
  free  energy   TOTEN  =      -874.14862342 eV

  energy  without entropy=     -874.12630714  energy(sigma->0) =     -874.13746528

 dipolmoment           0.000000      0.000000      0.264440 electrons x Angstroem

 POSITION                                       TOTAL-FORCE (eV/Angst)
 -----------------------------------------------------------------------------------
      5.76529      5.02463      8.33572         0.017416     -0.007853     -0.024730
      1.91016      0.08186      9.34639         0.014451      0.015581     -0.054184
      1.36863      4.64059      9.90260        -0.031838      0.009426      0.000644
      6.11668      0.31267     10.26501        -0.228669      0.732765      0.042925
      7.06170      8.29058      7.17951         0.000185     -0.000043      0.018258
      4.94336      1.07431      7.33736        -0.001700     -0.021298      0.001660
      6.24729      5.70330      7.36174        -0.009234     -0.008284      0.007007
      2.15593      0.74661      8.29166        -0.014262     -0.008187      0.025841
      5.92487      3.73970      8.39028        -0.003337      0.002446      0.011883
      1.81346      7.84422      9.24479        -0.001418     -0.019567      0.036096
      5.05593      5.60418      9.24260        -0.009101      0.018747      0.038822
      0.57564      5.45625      9.32468        -0.006984      0.010192      0.011091
      6.67742      1.22895      9.49540        -0.015488     -0.016112      0.018370
      5.93902      8.22252      9.72544         0.001302     -0.014282      0.029905
      1.20774      3.36258      9.78622         0.021446     -0.024220      0.016992
      4.00769      2.41336      9.89829        -0.007751     -0.006179      0.054384
      1.86358      0.56718     10.53171         0.018365     -0.099507     -0.191390
      2.31177      5.06719     10.67066         0.074013     -0.043133     -0.120262
      5.87954      0.62423     11.46156         0.172494     -0.458670     -0.641438
      3.79129      7.43420     11.58816         0.064887     -0.107764     -0.199690
      7.01976      1.37680      7.23758         0.006638      0.009533     -0.034362
      5.00145      7.97359      7.55358        -0.002910      0.011195     -0.026711
      0.87632      6.66102      7.40265         0.012056     -0.008086     -0.024166
      3.52907      2.51325      7.85352        -0.017241      0.001760     -0.044388
      5.89654      3.06129     10.54241         0.073886      0.111251      0.105329
      5.59419      6.57530     11.20323        -0.170384     -0.231191      0.359263
      2.51846      2.49191     11.35450         0.026282      0.056951      0.178410
      1.80237      7.09850     11.41164        -0.024290      0.008971      0.248043
      0.61249      4.34556     14.04949         0.025331      0.002147     -0.082115
      4.35784      5.03723     14.06275        -0.029428      0.042075     -0.050180
      5.78862      2.58510     15.08235        -0.027303      0.007403      0.214502
      6.12019      7.21846     15.21784        -0.036758     -0.001535     -0.176411
      2.07560      6.74414     15.30325         0.051560     -0.103485     -0.109265
      2.46514      2.33583     15.38870        -0.026379     -0.053274     -0.001620
      4.08467      0.01897     16.91393        -0.016087      0.004939     -0.015212
      0.23084      4.45134     17.04392         0.033992     -0.011043      0.000459
      4.17529      4.71811     17.06699         0.057842      0.000854     -0.005090
      0.57559      0.49047     17.08882        -0.002073      0.096394      0.052235
      5.76148      2.13470     18.18369         0.018856      0.001036      0.031428
      2.31597      2.75167     18.41164        -0.012028      0.042676      0.003011
      4.05870      8.97623     13.54938        -0.023374      0.050656      0.283262
      0.30535      0.32292     13.94234         0.083049      0.050680     -0.005704
      6.17033      6.86804     18.28122        -0.037821     -0.059275      0.014774
      2.27027      7.13815     18.35873        -0.018190      0.015309      0.002324
 -----------------------------------------------------------------------------------
    total drift:                               -0.007451     -0.015764     -0.079858
```

The whole job in r²SCAN+rVV10, with the crystal's run, took 359 minutes on a machine with 60 CPU cores. For each point the relaxation's driver returned the following. Its force is the largest on a free atom, after the crystal's are taken off.

| Point | Energy (eV) | Work added back (eV) | Largest force (eV/Å) | Surface energy (J/m²) | Expected further fall (J/m²) | Electronic cycles |
| --- | --- | --- | --- | --- | --- | --- |
| 1 | −874.0824 | −0.0141 | 0.375 | 0.2061 | 0.0052 | 26 |
| 2 | −874.1375 | 0.0033 | 0.059 | 0.2017 | 0.0003 | 19 |

At the lowest point, γ = (E_slab + W − N e_crystal)/2A = (−874.1375 + (0.0033) − 44 × (−19.90535))/(2 × 67.58) = 0.01259 eV/Å², or 0.202 J/m². PET-MAD gave 0.153. The largest force on a held atom is 0.81 eV/Å. The relaxation ends here, since a further step is expected to gain under 0.004 J/m².

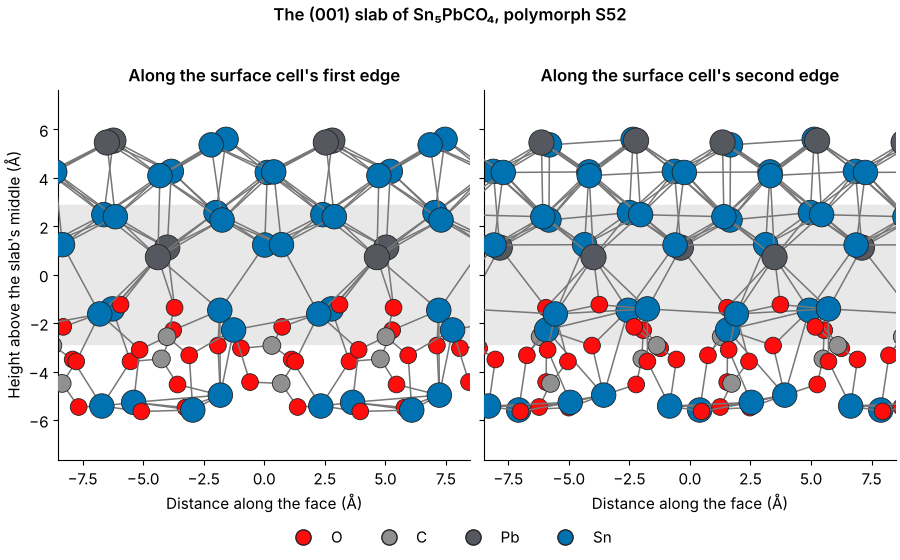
The (001) slab at its lowest point in DFT, seen edge on from two directions, with vacuum above and below. The grey band spans the atoms that were held where the crystal has them.

To test the thickness, the same cut is relaxed in PET-MAD with more repeats and a deeper skin of free atoms, in the cut's own symmetry. It returned:

| Atoms | Thickness (Å) | Energy (eV) | Crystal's energy per atom (eV) | γ (J/m²) |
| --- | --- | --- | --- | --- |
| 44 | 11.23 | −266.9737 | −6.096919 | 0.1530 |
| 88 | 25.02 | −535.4989 | −6.096919 | 0.1221 |
| 132 | 38.82 | −803.8728 | −6.096919 | 0.1091 |

To test the mesh, the first point is run again on 6×5×1, with the crystal on 6×5×4. The crystal's energy and then the slab's:

```
  FREE ENERGIE OF THE ION-ELECTRON SYSTEM (eV)
  ---------------------------------------------------
  free  energy   TOTEN  =      -875.82696761 eV

  energy  without entropy=     -875.80376104  energy(sigma->0) =     -875.81536433

  FREE ENERGIE OF THE ION-ELECTRON SYSTEM (eV)
  ---------------------------------------------------
  free  energy   TOTEN  =      -874.08267033 eV

  energy  without entropy=     -874.05966333  energy(sigma->0) =     -874.07116683
```

With −0.0129 eV of work added back, they give 0.2052 J/m² against 0.2061, a change of −0.0009.

Once relaxed it has Sn and Pb outermost on top and O and Sn below. The atom that moved most is Sn 22, by 0.23 Å. The atoms are numbered in the order of VASP's output. In the table x and y lie in the face and z is the height above the slab's middle, all in Å. The move is from the atom's place in the crystal, and a positive outward move is away from the middle. Neighbours are counted out to the bonds' cutoffs.

| Atom | x | y | z | Move | Outward | Neighbours in the crystal, as cut and relaxed |
| --- | --- | --- | --- | --- | --- | --- |
| C 1 | 5.765 | 5.025 | −4.487 | 0.061 | +0.037 | 3, 3, 3 |
| C 2 | 1.910 | 0.082 | −3.476 | 0.013 | 0.000 | 3, 3, 3 |
| C 3 | 1.369 | 4.641 | −2.920 | 0.070 | +0.052 | 3, 3, 3 |
| C 4 | 6.117 | 0.313 | −2.558 | held |  | 3, 3, 3 |
| O 5 | 7.062 | 8.291 | −5.643 | 0.066 | +0.042 | 3, 3, 3 |
| O 6 | 4.943 | 1.074 | −5.485 | 0.068 | −0.045 | 3, 3, 3 |
| O 7 | 6.247 | 5.703 | −5.461 | 0.097 | +0.021 | 2, 2, 2 |
| O 8 | 2.156 | 0.747 | −4.531 | 0.027 | −0.001 | 2, 2, 2 |
| O 9 | 5.925 | 3.740 | −4.432 | 0.030 | +0.015 | 2, 2, 2 |
| O 10 | 1.813 | 7.844 | −3.578 | 0.022 | +0.018 | 3, 3, 3 |
| O 11 | 5.056 | 5.604 | −3.580 | 0.086 | +0.074 | 2, 2, 2 |
| O 12 | 0.576 | 5.456 | −3.498 | 0.121 | +0.097 | 2, 2, 2 |
| O 13 | 6.677 | 1.229 | −3.327 | 0.061 | −0.013 | 3, 3, 3 |
| O 14 | 5.939 | 8.223 | −3.097 | 0.107 | +0.041 | 2, 2, 3 |
| O 15 | 1.208 | 3.363 | −3.036 | 0.079 | +0.067 | 2, 2, 2 |
| O 16 | 4.008 | 2.413 | −2.924 | 0.027 | +0.011 | 3, 3, 3 |
| O 17 | 1.864 | 0.567 | −2.291 | held |  | 2, 2, 2 |
| O 18 | 2.312 | 5.067 | −2.152 | held |  | 2, 2, 2 |
| O 19 | 5.880 | 0.624 | −1.361 | held |  | 3, 3, 3 |
| O 20 | 3.791 | 7.434 | −1.234 | held |  | 3, 3, 3 |
| Sn 21 | 7.020 | 1.377 | −5.585 | 0.053 | −0.028 | 6, 5, 5 |
| Sn 22 | 5.001 | 7.974 | −5.269 | 0.234 | −0.206 | 6, 5, 6 |
| Sn 23 | 0.876 | 6.661 | −5.420 | 0.058 | −0.009 | 6, 5, 5 |
| Sn 24 | 3.529 | 2.513 | −4.969 | 0.034 | −0.002 | 7, 7, 7 |
| Sn 25 | 5.897 | 3.061 | −2.280 | held |  | 6, 6, 6 |
| Sn 26 | 5.594 | 6.575 | −1.619 | held |  | 8, 8, 8 |
| Sn 27 | 2.518 | 2.492 | −1.468 | held |  | 7, 7, 7 |
| Sn 28 | 1.802 | 7.098 | −1.411 | held |  | 7, 7, 7 |
| Sn 29 | 0.612 | 4.346 | 1.227 | held |  | 8, 8, 8 |
| Sn 30 | 4.358 | 5.037 | 1.240 | held |  | 8, 8, 8 |
| Sn 31 | 5.789 | 2.585 | 2.260 | held |  | 10, 10, 10 |
| Sn 32 | 6.120 | 7.218 | 2.395 | held |  | 10, 10, 10 |
| Sn 33 | 2.076 | 6.744 | 2.481 | held |  | 10, 10, 10 |
| Sn 34 | 2.465 | 2.336 | 2.566 | held |  | 10, 10, 10 |
| Sn 35 | 4.237 | 9.058 | 4.091 | 0.090 | 0.000 | 10, 10, 10 |
| Sn 36 | 0.231 | 4.451 | 4.221 | 0.083 | −0.020 | 10, 10, 10 |
| Sn 37 | 4.175 | 4.718 | 4.244 | 0.065 | −0.017 | 10, 10, 10 |
| Sn 38 | 0.576 | 0.490 | 4.266 | 0.040 | −0.024 | 10, 10, 10 |
| Sn 39 | 5.761 | 2.135 | 5.361 | 0.142 | +0.124 | 7, 6, 6 |
| Sn 40 | 2.316 | 2.752 | 5.589 | 0.067 | +0.022 | 8, 6, 6 |
| Pb 41 | 4.059 | 8.976 | 0.727 | held |  | 10, 10, 10 |
| Pb 42 | 0.305 | 0.323 | 1.120 | held |  | 7, 7, 7 |
| Pb 43 | 6.170 | 6.868 | 5.459 | 0.109 | −0.074 | 5, 5, 5 |
| Pb 44 | 2.270 | 7.138 | 5.536 | 0.092 | −0.077 | 5, 5, 5 |

These are the cut slab's bonds that have an atom within 2 Å of the outermost ones, with the same pairs of atoms after relaxing.

| Bond | Count | Mean and range as cut (Å) | Relaxed (Å) |
| --- | --- | --- | --- |
| O–C | 4 | 1.284 (1.27 to 1.30) | 1.284 (1.27 to 1.30) |
| Sn–O | 13 | 2.212 (2.07 to 2.41) | 2.199 (2.08 to 2.38) |
| Pb–Sn | 12 | 3.253 (3.11 to 3.52) | 3.247 (3.08 to 3.62) |
| Sn–Sn | 37 | 3.379 (2.95 to 3.82) | 3.377 (2.98 to 3.83) |

No surface stress is taken from this slab, since a held atom is under more than 0.5 eV/Å or has lost a neighbour.

By Tersoff and Hamann's rule, an STM's current follows the density of the states between the Fermi level and the bias, at the tip. The tip is set to follow the density that those states have on average 2.5 Å above the outermost atom, or 8 times their largest near 5 Å if that is more. From VASP's partial densities the program returned:

| States | Window on the slab's zero (eV) | Levels in it | Density followed (e/Å³) | Lowest and highest tip (Å) | Corrugation (Å) |
| --- | --- | --- | --- | --- | --- |
| filled | 0.18 to 0.68 | 21 | 1.62e−04 | 1.35 and 2.97 | 1.62 |
| empty | 0.68 to 1.18 | 16 | 6.83e−05 | 1.76 and 2.81 | 1.05 |

The tip is kept between −2.0 and 5 Å. An image that rests on few levels depends on the k-mesh.

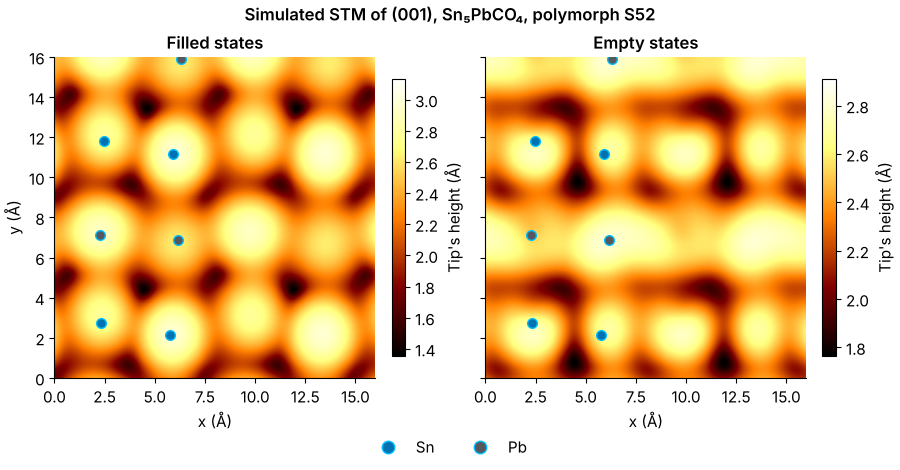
The (001) slab's upper side in a simulated constant-current STM, from its filled and empty states within 0.5 eV of the Fermi level. Heights are from the outermost atom, and the atoms within 1.2 Å of that are marked in the left half.

### What the slabs give

| Face | DFT (J/m²) | PET-MAD (J/m²) | Ratio | 2γ in DFT (meV/Å²) |
| --- | --- | --- | --- | --- |
| (001) | 0.202 | 0.153 | 1.32 | 25.2 |

The errors of (001) in J/m² are 0.000 for further relaxation, 0.044 for the thickness and 0.001 for the mesh, which combine as √(0.000² + 0.044² + 0.001²) = 0.044. The error bars cover further relaxation, the thickness and the mesh. They don't cover the functional's own error.

The least work that parts the crystal along (001) is that of making two faces, 2γ = 0.403 J/m². A real crack takes more.

### Result

The one face calculated in r²SCAN+rVV10, (001), has 0.20 ± 0.04 J/m², with Sn and Pb outermost on top and O and Sn below. Its cut breaks 3 Sn–Sn bonds in each surface cell. Making two such faces takes 2γ = 0.40 J/m², or 25 meV/Å². PET-MAD gives 0.15 for it. The error bars cover further relaxation, the thickness and the mesh. They don't cover the functional's own error. In PET-MAD the 11 faces run from 0.15 to 0.49 J/m².

By PET-MAD's energies the equilibrium crystal has the most area on (001) (53% of its area), (110) (9%) and (1 −1 0) (9%), with a mean of 0.27 J/m².

### Limits

The faces are clean, in vacuum and at 0 K, and have the crystal's own composition. A rearrangement that one shake missed, a reconstruction in a larger cell, another termination or adsorbed molecules could lower them. The two sides of (001) differ, so its energy is their mean. In PET-MAD an atom moves over 2 Å on (0 1 −1), (100), (1 −1 0), (010) and (021), which may be a reaction. DFT didn't check that, and the ranking depends on it. Spin–orbit coupling is left out, though it is strong in Pb.

## Native point defects in polymorph S52 of Sn₅PbCO₄

### The set-up

The host is state S52. Its space group is P1, with 44 atoms in its smallest cell.

Each defect is put in a supercell of 88 atoms, whose edges are 11.63, 11.83 and 14.18 Å and whose angles are 78.2°, 98.2° and 100.8°. A defect lies 11.63 Å from its nearest image. The supercell's vectors are the rows (1, −1, 0), (1, 1, 0) and (0, 0, 1) in the small cell's. The cell is held at the perfect crystal's size and shape, as suits a dilute defect, and all the atoms move, with no symmetry imposed.

The energies are from VASP in r²SCAN+rVV10, with plane waves to 420 eV and lighter PAW datasets than the crystal's own relaxation had, as is usual for supercells. The supercell's k-mesh is 2×2×2, with a Gaussian smearing of 0.1 eV. The atoms are relaxed on it. A mesh with one more point along each axis then gives the energies that are used, and the difference measures their error. VASP's output for the small cell, with these settings, ended as follows.

```
       N       E                     dE             d eps       ncg     rms          rms(c)
...
DAV:   4    -0.876848359870E+03    0.36346E-01   -0.13775E-01 18630   0.124E+00    0.117E+00
DAV:   5    -0.876853705273E+03   -0.53454E-02   -0.26120E-01 24420   0.115E+00    0.630E-01
DAV:   6    -0.876847594285E+03    0.61110E-02   -0.29664E-02 19150   0.526E-01    0.414E-01
DAV:   7    -0.876846045553E+03    0.15487E-02   -0.31646E-02 21010   0.387E-01    0.108E-01
DAV:   8    -0.876846337553E+03   -0.29200E-03   -0.37933E-03 19160   0.164E-01    0.109E-01
DAV:   9    -0.876846246251E+03    0.91302E-04   -0.71756E-04 20100   0.770E-02    0.707E-02
DAV:  10    -0.876846203505E+03    0.42747E-04   -0.49233E-04 20000   0.652E-02    0.167E-02
DAV:  11    -0.876846183042E+03    0.20463E-04   -0.74431E-05 13860   0.247E-02
   1 F= -.87684618E+03 E0= -.87683580E+03  d E =-.207570E-01

  free  energy   TOTEN  =      -876.84618304 eV
  energy  without entropy=     -876.82542605  energy(sigma->0) =     -876.83580455
```

The perfect supercell's runs took 153 min of wall time on 16 CPU cores. VASP's last iterations for it, and its energy in eV, were these.

```
       N       E                     dE             d eps       ncg     rms          rms(c)
...
DAV:   3    -0.175329214685E+04    0.13188E-01   -0.40939E-01 11032   0.226E+00    0.117E+00
DAV:   4    -0.175330412891E+04   -0.11982E-01   -0.12202E-01  9640   0.138E+00    0.508E-01
DAV:   5    -0.175330288929E+04    0.12396E-02   -0.24023E-02 10336   0.502E-01    0.224E-01
DAV:   6    -0.175330316250E+04   -0.27321E-03   -0.85488E-03  8808   0.233E-01    0.134E-01
DAV:   7    -0.175330292767E+04    0.23483E-03   -0.18949E-03  8520   0.151E-01    0.553E-02
DAV:   8    -0.175330297745E+04   -0.49776E-04   -0.94876E-04  6264   0.807E-02
   1 F= -.17533030E+04 E0= -.17532838E+04  d E =-.384408E-01

  free  energy   TOTEN  =     -1753.30297745 eV
  energy  without entropy=    -1753.26453665  energy(sigma->0) =    -1753.28375705
```

With the second sampling of k, which measures the error of the first, it gave this.

```
   1 F= -.17537065E+04 E0= -.17536840E+04  d E =-.449691E-01
```

With these settings the largest force in the small cell was 0.419 eV/Å, so its atoms were relaxed again, which left 0.129 eV/Å on a 5×4×3 mesh. All the work on the small cell took 42 min of wall time on 60 CPU cores. The perfect supercell's energy is −1753.2838 eV, or −19.9237 eV per atom, against −876.8358/44 = −19.9281 from the small cell on that mesh. On the denser mesh the supercell's is −1753.6840 eV, which is the one that the defects are compared with. The runs have no spin.

A defect's formation energy is

E_f = E_defect − E_perfect − Σ n_i μ_i,

where n_i atoms of element i are added from a reservoir at the chemical potential μ_i. With no gap to speak of in these runs, the electrons screen any charge, so only neutral cells are needed.

### The chemical potentials

The potentials must add up to the crystal's energy, and mustn't be so high that another phase would grow instead. From the competing phases that the structure search had relaxed in its learned potential, those that bound this region were picked, with the pure elements, and calculated with the supercells' settings. Each takes the form that that potential puts lowest at 0 K, or a nearly equal one, so molecular elements are solids or lone molecules with no thermal energy.

VASP's last line for each phase is this, with the cell that it's for.

```
Sn2O4           1 F= -.83340218E+02 E0= -.83340218E+02  d E =-.624533E-23
Pb1             1 F= -.55903210E+02 E0= -.55900029E+02  d E =-.636284E-02
C4              1 F= -.39458875E+02 E0= -.39458381E+02  d E =-.988066E-03
O2              1 F= -.11352063E+02 E0= -.11352063E+02  d E =-.307837E-23  mag=     2.0000
Sn2             1 F= -.48676828E+02 E0= -.48676575E+02  d E =-.505333E-03
```

A phase's energy is its E0 over its atoms, and its formation energy is that less the pure elements' in the same proportions. For the crystal that is −19.9281 − (0.4545 × (−24.3383) + 0.0909 × (−55.9000) + 0.0909 × (−9.8646) + 0.3636 × (−5.6760)) = −0.823 eV per atom.

| Phase | Space group | Energy (eV/atom) | Formation energy (eV/atom) | In the learned potential | Source |
|---|---|---|---|---|---|
| SnO₂ | P4_2/mnm | −13.8900 | −1.993 | −1.961 | DFT |
| Pb | Fm-3m | −55.9000 | 0.000 | 0.000 | DFT |
| C | P6_3/mmc | −9.8646 | 0.000 | 0.000 | DFT |
| O | a lone molecule | −5.6760 | 0.000 | 0.000 | DFT |
| Sn | Fd-3m | −24.3383 | 0.000 | 0.000 | DFT |
| Sn₅PbCO₄ | P1 | −19.9281 | −0.823 |  | DFT |

With these settings the crystal lies 265 meV per atom above a mixture of SnO₂, Pb, C and Sn, so no chemical potentials make it stable. A choice has to be made, and the one made here is to raise every other phase by those 265 meV per atom. The crystal then just touches that mixture, and the potentials can move only as far as the mixture's own can. This describes a metastable crystal that is kept from splitting, and a potential can exceed its pure element's by that much.

Writing Δμ for a potential less the pure element's, the crystal requires 0.4545 Δμ(Sn) + 0.0909 Δμ(Pb) + 0.0909 Δμ(C) + 0.3636 Δμ(O) = −0.823 eV. The region's corners are these, in eV.

| Δμ(Sn) | Δμ(Pb) | Δμ(C) | Δμ(O) | Phases that it touches |
|---|---|---|---|---|
| 0.26 | 0.26 | 0.26 | −2.73 | SnO₂, Pb, C, Sn |

So the neighbouring phases leave the potentials no room, and there is only one condition, fixed by those rival phases.

### Choosing each defect's site

The small cell has 44 distinct sites, and the widest corners of the atoms' Voronoi cells give 8 distinct voids. Its vectors are (7.476, 0.000, −0.001), (0.152, 9.039, 0.001) and (0.719, 3.186, 13.796) Å.

| Site | Fractional coordinates | In the small cell | Nearest atom (Å) |
|---|---|---|---|
| Sn1 | 0.856 0.851 0.847 | 1 |  |
| Sn2 | 0.383 0.962 0.893 | 1 |  |
| Sn3 | 0.123 0.379 0.151 | 1 |  |
| Sn4 | 0.633 0.327 0.136 | 1 |  |
| Sn5 | 0.615 0.654 0.633 | 1 |  |
| Sn6 | 0.135 0.241 0.433 | 1 |  |
| Sn7 | 0.887 0.950 0.561 | 1 |  |
| Sn8 | 0.676 0.295 0.427 | 1 |  |
| Sn9 | 0.953 0.008 0.342 | 1 |  |
| Sn10 | 0.164 0.724 0.657 | 1 |  |
| Sn11 | 0.452 0.084 0.343 | 1 |  |
| Sn12 | 0.018 0.435 0.860 | 1 |  |
| Sn13 | 0.560 0.580 0.857 | 1 |  |
| Sn14 | 0.685 0.955 0.088 | 1 |  |
| Sn15 | 0.229 0.871 0.147 | 1 |  |
| Sn16 | 0.415 0.976 0.562 | 1 |  |
| Sn17 | 0.643 0.786 0.417 | 1 |  |
| Sn18 | 0.402 0.447 0.550 | 1 |  |
| Sn19 | 0.941 0.501 0.564 | 1 |  |
| Sn20 | 0.197 0.751 0.439 | 1 |  |
| Pb1 | 0.664 0.185 0.654 | 1 |  |
| Pb2 | 0.922 0.565 0.335 | 1 |  |
| Pb3 | 0.137 0.200 0.660 | 1 |  |
| Pb4 | 0.407 0.533 0.306 | 1 |  |
| C1 | 0.723 0.658 0.068 | 1 |  |
| C2 | 0.671 0.227 0.931 | 1 |  |
| C3 | 0.074 0.145 0.045 | 1 |  |
| C4 | 0.165 0.655 0.001 | 1 |  |
| O1 | 0.698 0.084 0.933 | 1 |  |
| O2 | 0.697 0.543 0.032 | 1 |  |
| O3 | 0.572 0.264 0.999 | 1 |  |
| O4 | 0.200 0.174 0.097 | 1 |  |
| O5 | 0.734 0.328 0.859 | 1 |  |
| O6 | 0.793 0.782 0.011 | 1 |  |
| O7 | 0.387 0.412 0.164 | 1 |  |
| O8 | 0.577 0.820 0.852 | 1 |  |
| O9 | 0.135 0.516 0.995 | 1 |  |
| O10 | 0.056 0.005 0.038 | 1 |  |
| O11 | 0.152 0.679 0.087 | 1 |  |
| O12 | 0.683 0.662 0.155 | 1 |  |
| O13 | 0.201 0.756 0.925 | 1 |  |
| O14 | 0.966 0.248 0.007 | 1 |  |
| O15 | 0.435 0.901 0.042 | 1 |  |
| O16 | 0.844 0.618 0.847 | 1 |  |
| void 1 | 0.371 0.349 0.777 | 1 | 3.0 |
| void 2 | 0.335 0.455 0.744 | 1 | 2.79 |
| void 3 | 0.336 0.275 0.853 | 1 | 2.77 |
| void 4 | 0.029 0.134 0.849 | 1 | 2.69 |
| void 5 | 0.904 0.835 0.222 | 1 | 2.6 |
| void 6 | 0.500 0.391 0.727 | 1 | 2.59 |
| void 7 | 0.504 0.871 0.251 | 1 | 2.58 |
| void 8 | 0.858 0.283 0.271 | 1 | 2.57 |

Every vacancy, interstitial and antisite was first relaxed, shaken and neutral, in the potential PET-MAD, with the far atoms held, and the lowest site of each kind went on to DFT. Cations and anions were put on one another's sites only where their electronegativities are close. The table gives the energy that it returned for each, in eV, with a star where the relaxation hadn't ended. The perfect supercell's was −527.529.

| Defect | Sites | Chosen |
|---|---|---|
| Sn vacancy | Sn1 −521.974*; Sn2 −521.514; Sn3 −522.045; Sn4 −522.622; Sn5 −523.078; Sn6 −523.058; Sn7 −523.016; Sn8 −522.952*; Sn9 −523.088; Sn10 −523.198; Sn11 −523.193; Sn12 −522.390; Sn13 −522.766*; Sn14 −522.329; Sn15 −521.624; Sn16 −522.999; Sn17 −522.959; Sn18 −523.071; Sn19 −523.047; Sn20 −523.031 | Sn10 |
| Sn interstitial | void 1 −530.758; void 2 −530.770; void 3 −530.754; void 4 −530.240; void 5 −530.732; void 6 −530.827; void 7 −530.655; void 8 −530.591 | void 6 |
| Sn-on-Pb antisite | Pb1 −527.695; Pb2 −527.712; Pb3 −527.684; Pb4 −527.613 | Pb2 |
| Sn-on-C antisite | C1 −521.758*; C2 −520.926*; C3 −521.157*; C4 −520.689* | C1 |
| Pb vacancy | Pb1 −523.345; Pb2 −523.301; Pb3 −523.301; Pb4 −523.252 | Pb1 |
| Pb interstitial | void 1 −530.547; void 2 −530.554; void 3 −530.537; void 4 −530.298; void 5 −530.407; void 6 −530.602; void 7 −530.212; void 8 −530.192 | void 6 |
| Pb-on-Sn antisite | Sn1 −527.175; Sn2 −527.094; Sn3 −527.145; Sn4 −527.157; Sn5 −527.181; Sn6 −527.224; Sn7 −527.249; Sn8 −527.188; Sn9 −527.323; Sn10 −527.304; Sn11 −527.298; Sn12 −527.346; Sn13 −527.303; Sn14 −527.239; Sn15 −527.084; Sn16 −527.217; Sn17 −527.192; Sn18 −527.184; Sn19 −527.219; Sn20 −527.207 | Sn12 |
| Pb-on-C antisite | C1 −520.950*; C2 −520.620*; C3 −520.163*; C4 −519.767* | C1 |
| C vacancy | C1 −516.290; C2 −516.415; C3 −515.592; C4 −515.255 | C2 |
| C interstitial | void 1 −533.946*; void 2 −534.270; void 3 −532.831*; void 4 −532.797*; void 5 −532.896; void 6 −534.031; void 7 −534.102; void 8 −534.056* | void 2 |
| C-on-Sn antisite | Sn1 −529.195; Sn2 −529.374; Sn3 −530.088; Sn4 −530.249; Sn5 −530.390; Sn6 −529.539*; Sn7 −530.087*; Sn8 −529.736; Sn9 −530.451; Sn10 −530.368*; Sn11 −530.533*; Sn12 −529.888; Sn13 −529.780; Sn14 −529.424; Sn15 −529.046; Sn16 −529.931; Sn17 −530.228*; Sn18 −529.803; Sn19 −529.859*; Sn20 −530.431* | Sn11 |
| C-on-Pb antisite | Pb1 −530.488; Pb2 −530.369*; Pb3 −529.797; Pb4 −530.258 | Pb1 |
| C-on-O antisite | O1 −525.925; O2 −526.057; O3 −526.217; O4 −525.864; O5 −526.248; O6 −525.989; O7 −525.825; O8 −525.128; O9 −526.232; O10 −525.926; O11 −525.669; O12 −526.318; O13 −525.836; O14 −525.712; O15 −524.782; O16 −525.442* | O12 |
| O vacancy | O1 −517.525; O2 −517.842; O3 −517.698; O4 −517.764; O5 −517.790; O6 −517.624; O7 −518.339; O8 −517.764; O9 −517.536; O10 −517.818; O11 −518.185; O12 −517.473; O13 −517.928; O14 −517.758; O15 −517.532; O16 −517.879* | O7 |
| O interstitial | void 1 −534.950; void 2 −534.971; void 3 −533.912*; void 4 −535.028*; void 5 −534.663; void 6 −534.769; void 7 −534.718; void 8 −535.154* | void 8 |
| O-on-C antisite | C1 −520.872*; C2 −519.035*; C3 −519.552*; C4 −520.720* | C1 |

Together these 152 relaxations took 7 min of wall time on 60 CPU cores.

### The defects, one by one

Each energy's error bar adds these in quadrature, in this order: its change with the second sampling of k, and the energy that the optimiser still expected to gain, or that of the last three steps where a large force was left. The sum goes up to the next 0.01 eV, unless it's within 0.003 eV of the one below, and is never under 0.01 eV. In VASP's lines F is the free energy and E0 the energy without smearing, which is the one used, and the count of steps starts again whenever the program did.

#### The Sn vacancy, on site Sn10

##### Charge 0

VASP printed this energy after each step of the relaxation, in eV, and then these last iterations.

```
   1 F= -.17284745E+04 E0= -.17284336E+04  d E =-.817468E-01
   1 F= -.17283989E+04 E0= -.17283686E+04  d E =-.172840E+04
   2 F= -.17286635E+04 E0= -.17286257E+04  d E =-.172866E+04
   3 F= -.17287572E+04 E0= -.17287324E+04  d E =-.172876E+04
   4 F= -.17288331E+04 E0= -.17288061E+04  d E =-.172883E+04
   5 F= -.17288691E+04 E0= -.17288381E+04  d E =-.172887E+04
   6 F= -.17289152E+04 E0= -.17288883E+04  d E =-.172892E+04
   7 F= -.17289314E+04 E0= -.17289080E+04  d E =-.172893E+04
   8 F= -.17289568E+04 E0= -.17289324E+04  d E =-.172896E+04
   9 F= -.17289578E+04 E0= -.17289335E+04  d E =-.172896E+04
  10 F= -.17289734E+04 E0= -.17289496E+04  d E =-.172897E+04
  11 F= -.17289768E+04 E0= -.17289538E+04  d E =-.172898E+04
  12 F= -.17289857E+04 E0= -.17289633E+04  d E =-.172899E+04
  13 F= -.17289864E+04 E0= -.17289637E+04  d E =-.172899E+04
  14 F= -.17289923E+04 E0= -.17289693E+04  d E =-.172899E+04
  15 F= -.17289863E+04 E0= -.17289631E+04  d E =-.172899E+04
  16 F= -.17289981E+04 E0= -.17289744E+04  d E =-.172900E+04
  17 F= -.17289934E+04 E0= -.17289695E+04  d E =-.172899E+04
  18 F= -.17290002E+04 E0= -.17289762E+04  d E =-.172900E+04
  19 F= -.17289975E+04 E0= -.17289740E+04  d E =-.172900E+04
  20 F= -.17290015E+04 E0= -.17289777E+04  d E =-.172900E+04
   1 F= -.17290006E+04 E0= -.17289764E+04  d E =-.484157E-01

       N       E                     dE             d eps       ncg     rms          rms(c)
...
DAV:   4    -0.172900237569E+04   -0.16198E-01   -0.46594E-01  8692   0.296E+00    0.905E-01
DAV:   5    -0.172900040787E+04    0.19678E-02   -0.10763E-01 10448   0.105E+00    0.346E-01
DAV:   6    -0.172900108385E+04   -0.67598E-03   -0.27640E-02  9468   0.484E-01    0.276E-01
DAV:   7    -0.172900049715E+04    0.58670E-03   -0.80824E-03 10504   0.219E-01    0.121E-01
DAV:   8    -0.172900059195E+04   -0.94796E-04   -0.22647E-03  8144   0.135E-01    0.666E-02
DAV:   9    -0.172900057843E+04    0.13515E-04   -0.27967E-04  4312   0.682E-02
   1 F= -.17290006E+04 E0= -.17289764E+04  d E =-.484157E-01

  free  energy   TOTEN  =     -1729.00057843 eV
  energy  without entropy=    -1728.95216278  energy(sigma->0) =    -1728.97637061
```

It started from PET-MAD's structure, slightly shaken. In 22 steps F fell by 0.53 eV, E0 ended at −1728.9764 eV, and the largest force ended at 0.051 eV/Å. The relaxation and the second sampling of k took 339 min of wall time on 16 CPU cores.

Its atoms are C 1 to 8, O 9 to 40, Sn 41 to 79 and Pb 80 to 87. These are the relaxed atoms nearest to the defect, and any others that moved far.

| Atom | From the defect (Å) | Offset x, y, z (Å) | Moved (Å) |
|---|---|---|---|
| Sn66 | 2.14 | −1.38 1.12 −1.19 | 0.85 |
| Sn55 | 2.66 | 1.76 1.46 −1.35 | 0.47 |
| Sn59 | 3.13 | 0.15 −0.95 −2.98 | 0.31 |
| O40 | 3.29 | −2.01 −0.48 2.56 | 0.09 |
| Sn78 | 3.36 | −1.63 −2.61 −1.35 | 0.33 |
| Sn45 | 3.49 | 3.32 −1.00 −0.37 | 0.24 |
| Sn51 | 3.51 | −0.76 −2.12 2.70 | 0.06 |
| Sn60 | 3.57 | −1.89 1.62 2.56 | 0.07 |
| O21 | 3.81 | 0.73 1.00 3.60 | 0.08 |
| Sn57 | 3.99 | 1.85 −3.20 −1.51 | 0.14 |
| Sn64 | 4.05 | −3.89 −1.08 −0.35 | 0.06 |
| Pb86 | 4.27 | −0.17 4.26 0.01 | 0.26 |
| Sn52 | 4.36 | 3.32 −0.81 2.72 | 0.05 |
| O16 | 4.58 | 3.48 1.37 2.64 | 0.04 |
| Sn65 | 4.67 | −0.40 3.52 −3.04 | 0.44 |
| Pb84 | 5.08 | 3.54 3.64 −0.08 | 0.40 |

E_defect − E_perfect = −1728.9764 − (−1753.2838) = 24.307 eV.

With the second sampling of k the same atoms gave this.

```
   1 F= -.17291843E+04 E0= -.17291573E+04  d E =-.540546E-01
```

There the difference is −1729.1573 − (−1753.6840) = 24.527 eV, which is the one used, as that mesh is denser. The error bar is √(0.219² + 0.005²), which is rounded to 0.22 eV.

Against the pure elements, E_f = 24.527 + (−24.338) = 0.19 ± 0.22 eV. It becomes 0.19 + (0.26) = 0.45 eV when fixed by the rival phases.

#### The Sn interstitial, from void 6

##### Charge 0

VASP printed this energy after each step of the relaxation, in eV, and then these last iterations.

```
   1 F= -.17763390E+04 E0= -.17763064E+04  d E =-.652658E-01
   1 F= -.17762971E+04 E0= -.17762701E+04  d E =-.177630E+04
   2 F= -.17765874E+04 E0= -.17765570E+04  d E =-.177659E+04
   3 F= -.17765413E+04 E0= -.17765114E+04  d E =-.177654E+04
   4 F= -.17767064E+04 E0= -.17766766E+04  d E =-.177671E+04
   5 F= -.17767142E+04 E0= -.17766858E+04  d E =-.177671E+04
   6 F= -.17767671E+04 E0= -.17767379E+04  d E =-.177677E+04
   7 F= -.17767673E+04 E0= -.17767376E+04  d E =-.177677E+04
   8 F= -.17767878E+04 E0= -.17767583E+04  d E =-.177679E+04
   9 F= -.17767930E+04 E0= -.17767638E+04  d E =-.177679E+04
  10 F= -.17768049E+04 E0= -.17767766E+04  d E =-.177680E+04
  11 F= -.17768092E+04 E0= -.17767828E+04  d E =-.177681E+04
  12 F= -.17768166E+04 E0= -.17767907E+04  d E =-.177682E+04
  13 F= -.17768207E+04 E0= -.17767954E+04  d E =-.177682E+04
  14 F= -.17768279E+04 E0= -.17768037E+04  d E =-.177683E+04
  15 F= -.17768264E+04 E0= -.17768029E+04  d E =-.177683E+04
   1 F= -.17768264E+04 E0= -.17768029E+04  d E =-.469751E-01
   1 F= -.17768264E+04 E0= -.17768029E+04  d E =-.469845E-01
   1 F= -.17768168E+04 E0= -.17767923E+04  d E =-.177682E+04
   2 F= -.17768344E+04 E0= -.17768100E+04  d E =-.177683E+04
   3 F= -.17768322E+04 E0= -.17768073E+04  d E =-.177683E+04
   4 F= -.17768363E+04 E0= -.17768111E+04  d E =-.177684E+04
   5 F= -.17768352E+04 E0= -.17768090E+04  d E =-.177684E+04
   6 F= -.17768367E+04 E0= -.17768104E+04  d E =-.177684E+04
   1 F= -.17768359E+04 E0= -.17768104E+04  d E =-.508669E-01

       N       E                     dE             d eps       ncg     rms          rms(c)
...
DAV:   3    -0.177682279705E+04   -0.79583E-02   -0.53427E-01 11616   0.275E+00    0.134E+00
DAV:   4    -0.177683223814E+04   -0.94411E-02   -0.14989E-01 10072   0.262E+00    0.517E-01
DAV:   5    -0.177683461099E+04   -0.23728E-02   -0.39170E-02  9656   0.967E-01    0.167E-01
DAV:   6    -0.177683597927E+04   -0.13683E-02   -0.18221E-02  9776   0.396E-01    0.134E-01
DAV:   7    -0.177683595156E+04    0.27707E-04   -0.18445E-03  8872   0.110E-01    0.104E-01
DAV:   8    -0.177683588112E+04    0.70446E-04   -0.38682E-04  5248   0.819E-02
   1 F= -.17768359E+04 E0= -.17768104E+04  d E =-.508669E-01

  free  energy   TOTEN  =     -1776.83588112 eV
  energy  without entropy=    -1776.78501422  energy(sigma->0) =    -1776.81044767
```

It started from PET-MAD's structure, slightly shaken. In 25 steps F fell by 0.50 eV, E0 ended at −1776.8104 eV, and the largest force ended at 0.033 eV/Å. The last 8 of those steps, a run of their own, and the second sampling of k took 125 min of wall time on 16 CPU cores.

Its atoms are C 1 to 8, O 9 to 40, Sn 41 to 81 and Pb 82 to 89. These are the relaxed atoms nearest to the defect, and any others that moved far.

| Atom | From the defect (Å) | Offset x, y, z (Å) | Moved (Å) |
|---|---|---|---|
| Sn81 (the defect's) | 0.00 | 0.00 0.00 0.00 |  |
| Sn58 | 2.92 | 0.01 −0.34 −2.90 | 0.33 |
| Sn45 | 3.00 | 1.94 1.80 −1.43 | 0.33 |
| Sn50 | 3.21 | −1.71 2.56 −0.92 | 0.26 |
| Sn53 | 3.22 | 1.53 2.00 2.01 | 0.30 |
| Pb84 | 3.23 | −2.03 −2.23 −1.15 | 0.21 |
| Pb82 | 3.26 | 2.11 −2.15 −1.26 | 0.41 |
| O13 | 3.34 | 2.80 −0.29 1.80 | 0.12 |
| Sn52 | 3.43 | −2.80 0.65 1.86 | 0.17 |
| C2 | 3.75 | 2.33 −0.99 2.76 | 0.07 |
| O11 | 4.07 | 1.63 −0.43 3.70 | 0.04 |
| Sn62 | 4.12 | −0.01 −3.46 2.24 | 0.06 |
| Sn79 | 4.13 | −3.45 0.36 −2.23 | 0.12 |
| O9 | 4.37 | 2.47 −2.28 2.78 | 0.04 |

E_defect − E_perfect = −1776.8104 − (−1753.2838) = −23.527 eV.

With the second sampling of k the same atoms gave this.

```
   1 F= -.17771109E+04 E0= -.17770787E+04  d E =-.643743E-01
```

There the difference is −1777.0787 − (−1753.6840) = −23.395 eV, which is the one used, as that mesh is denser. The error bar is √(0.132² + 0.002²), which is rounded to 0.13 eV.

Against the pure elements, E_f = −23.395 − (−24.338) = 0.94 ± 0.13 eV. It becomes 0.94 − (0.26) = 0.68 eV when fixed by the rival phases.

#### The Sn-on-Pb antisite, on site Pb2

##### Charge 0

VASP printed this energy after each step of the relaxation, in eV, and then these last iterations.

```
   1 F= -.17211599E+04 E0= -.17211264E+04  d E =-.669940E-01
   1 F= -.17210862E+04 E0= -.17210606E+04  d E =-.172109E+04
   2 F= -.17213224E+04 E0= -.17212931E+04  d E =-.172132E+04
   3 F= -.17213930E+04 E0= -.17213731E+04  d E =-.172139E+04
   4 F= -.17214640E+04 E0= -.17214469E+04  d E =-.172146E+04
   5 F= -.17214877E+04 E0= -.17214696E+04  d E =-.172149E+04
   6 F= -.17215392E+04 E0= -.17215230E+04  d E =-.172154E+04
   7 F= -.17215341E+04 E0= -.17215194E+04  d E =-.172153E+04
   8 F= -.17215580E+04 E0= -.17215428E+04  d E =-.172156E+04
   9 F= -.17215483E+04 E0= -.17215331E+04  d E =-.172155E+04
  10 F= -.17215670E+04 E0= -.17215520E+04  d E =-.172157E+04
  11 F= -.17215641E+04 E0= -.17215485E+04  d E =-.172156E+04
  12 F= -.17215716E+04 E0= -.17215562E+04  d E =-.172157E+04
  13 F= -.17215708E+04 E0= -.17215558E+04  d E =-.172157E+04
  14 F= -.17215751E+04 E0= -.17215597E+04  d E =-.172158E+04
  15 F= -.17215729E+04 E0= -.17215566E+04  d E =-.172157E+04
  16 F= -.17215775E+04 E0= -.17215613E+04  d E =-.172158E+04
  17 F= -.17215740E+04 E0= -.17215580E+04  d E =-.172157E+04
  18 F= -.17215781E+04 E0= -.17215619E+04  d E =-.172158E+04
  19 F= -.17215749E+04 E0= -.17215584E+04  d E =-.172157E+04
  20 F= -.17215786E+04 E0= -.17215624E+04  d E =-.172158E+04
   1 F= -.17215764E+04 E0= -.17215602E+04  d E =-.324114E-01

       N       E                     dE             d eps       ncg     rms          rms(c)
...
DAV:   3    -0.172156359515E+04   -0.26119E-02   -0.70727E-01 11600   0.302E+00    0.148E+00
DAV:   4    -0.172157981677E+04   -0.16222E-01   -0.17817E-01  8952   0.172E+00    0.579E-01
DAV:   5    -0.172157587669E+04    0.39401E-02   -0.38685E-02 10264   0.638E-01    0.267E-01
DAV:   6    -0.172157667624E+04   -0.79955E-03   -0.15269E-02  8616   0.278E-01    0.176E-01
DAV:   7    -0.172157629632E+04    0.37992E-03   -0.34527E-03  9424   0.211E-01    0.760E-02
DAV:   8    -0.172157638478E+04   -0.88462E-04   -0.12897E-03  6928   0.932E-02
   1 F= -.17215764E+04 E0= -.17215602E+04  d E =-.324114E-01

  free  energy   TOTEN  =     -1721.57638478 eV
  energy  without entropy=    -1721.54397339  energy(sigma->0) =    -1721.56017909
```

It started from PET-MAD's structure, slightly shaken. In 22 steps F fell by 0.42 eV, E0 ended at −1721.5602 eV, and the largest force ended at 0.069 eV/Å. The relaxation and the second sampling of k took 344 min of wall time on 16 CPU cores.

Its atoms are C 1 to 8, O 9 to 40, Sn 41 to 81 and Pb 82 to 88. These are the relaxed atoms nearest to the defect, and any others that moved far.

| Atom | From the defect (Å) | Offset x, y, z (Å) | Moved (Å) |
|---|---|---|---|
| Sn61 (the defect's) | 0.00 | 0.00 0.00 0.00 | 0.23 |
| Sn48 | 2.95 | −2.26 −1.72 0.81 | 0.07 |
| Sn67 | 3.05 | 1.38 −2.51 1.05 | 0.08 |
| Sn59 | 3.09 | 0.09 0.57 3.03 | 0.08 |
| Sn81 | 3.16 | 1.86 2.26 1.20 | 0.03 |
| Sn57 | 3.50 | −2.25 2.56 0.81 | 0.05 |
| Sn64 | 3.50 | 1.01 −1.85 −2.79 | 0.05 |
| Pb88 | 3.56 | 3.45 0.13 −0.87 | 0.03 |
| O20 | 3.61 | −2.22 0.72 −2.75 | 0.06 |
| O35 | 3.92 | 1.22 0.62 −3.68 | 0.02 |
| Pb84 | 4.13 | −4.03 0.15 −0.90 | 0.05 |
| Sn70 | 4.16 | 0.08 4.15 −0.27 | 0.04 |
| Sn76 | 4.25 | 1.87 2.54 −2.85 | 0.02 |
| O31 | 4.28 | 3.02 −1.54 −2.61 | 0.03 |

E_defect − E_perfect = −1721.5602 − (−1753.2838) = 31.724 eV.

With the second sampling of k the same atoms gave this.

```
   1 F= -.17219852E+04 E0= -.17219636E+04  d E =-.432103E-01
```

There the difference is −1721.9635 − (−1753.6840) = 31.720 eV, which is the one used, as that mesh is denser. The error bar is √(0.003² + 0.005²), which is rounded to 0.01 eV.

Against the pure elements, E_f = 31.720 − (−24.338) + (−55.900) = 0.16 ± 0.01 eV. It becomes 0.16 − (0.26) + (0.26) = 0.16 eV when fixed by the rival phases.

#### The Sn-on-C antisite, on site C1

##### Charge 0

VASP printed this energy after each step of the relaxation, in eV, and then these last iterations.

```
   1 F= -.17674511E+04 E0= -.17674185E+04  d E =-.651347E-01
   1 F= -.17676761E+04 E0= -.17676554E+04  d E =-.176768E+04
   2 F= -.17679514E+04 E0= -.17679298E+04  d E =-.176795E+04
   3 F= -.17679411E+04 E0= -.17679155E+04  d E =-.176794E+04
   4 F= -.17681305E+04 E0= -.17681067E+04  d E =-.176813E+04
   5 F= -.17681466E+04 E0= -.17681282E+04  d E =-.176815E+04
   6 F= -.17682317E+04 E0= -.17682120E+04  d E =-.176823E+04
   7 F= -.17682357E+04 E0= -.17682152E+04  d E =-.176824E+04
   8 F= -.17682947E+04 E0= -.17682761E+04  d E =-.176829E+04
   9 F= -.17682943E+04 E0= -.17682774E+04  d E =-.176829E+04
  10 F= -.17683255E+04 E0= -.17683088E+04  d E =-.176833E+04
  11 F= -.17683141E+04 E0= -.17682975E+04  d E =-.176831E+04
  12 F= -.17683411E+04 E0= -.17683252E+04  d E =-.176834E+04
  13 F= -.17683389E+04 E0= -.17683241E+04  d E =-.176834E+04
  14 F= -.17683537E+04 E0= -.17683395E+04  d E =-.176835E+04
  15 F= -.17683537E+04 E0= -.17683393E+04  d E =-.176835E+04
  16 F= -.17683639E+04 E0= -.17683500E+04  d E =-.176836E+04
  17 F= -.17683622E+04 E0= -.17683496E+04  d E =-.176836E+04
  18 F= -.17683711E+04 E0= -.17683579E+04  d E =-.176837E+04
  19 F= -.17683735E+04 E0= -.17683596E+04  d E =-.176837E+04
  20 F= -.17683835E+04 E0= -.17683696E+04  d E =-.176838E+04
  21 F= -.17683876E+04 E0= -.17683737E+04  d E =-.176839E+04
  22 F= -.17683938E+04 E0= -.17683797E+04  d E =-.176839E+04
  23 F= -.17683986E+04 E0= -.17683847E+04  d E =-.176840E+04
  24 F= -.17684035E+04 E0= -.17683892E+04  d E =-.176840E+04
  25 F= -.17684105E+04 E0= -.17683962E+04  d E =-.176841E+04
   1 F= -.17684105E+04 E0= -.17683962E+04  d E =-.286775E-01
   1 F= -.17684105E+04 E0= -.17683962E+04  d E =-.286761E-01
   1 F= -.17683987E+04 E0= -.17683850E+04  d E =-.176840E+04
   2 F= -.17684178E+04 E0= -.17684038E+04  d E =-.176842E+04
   3 F= -.17684163E+04 E0= -.17684019E+04  d E =-.176842E+04
   4 F= -.17684218E+04 E0= -.17684076E+04  d E =-.176842E+04
   5 F= -.17684187E+04 E0= -.17684050E+04  d E =-.176842E+04
   6 F= -.17684241E+04 E0= -.17684102E+04  d E =-.176842E+04
   7 F= -.17684232E+04 E0= -.17684085E+04  d E =-.176842E+04
   8 F= -.17684273E+04 E0= -.17684127E+04  d E =-.176843E+04
   9 F= -.17684272E+04 E0= -.17684133E+04  d E =-.176843E+04
  10 F= -.17684296E+04 E0= -.17684155E+04  d E =-.176843E+04
  11 F= -.17684279E+04 E0= -.17684131E+04  d E =-.176843E+04
  12 F= -.17684308E+04 E0= -.17684163E+04  d E =-.176843E+04
  13 F= -.17684292E+04 E0= -.17684151E+04  d E =-.176843E+04
  14 F= -.17684317E+04 E0= -.17684173E+04  d E =-.176843E+04
  15 F= -.17684304E+04 E0= -.17684155E+04  d E =-.176843E+04
   1 F= -.17684328E+04 E0= -.17684183E+04  d E =-.290442E-01

       N       E                     dE             d eps       ncg     rms          rms(c)
...
DAV:   2    -0.176843107554E+04    0.13133E+00   -0.57274E-01 10488   0.372E+00    0.165E+00
DAV:   3    -0.176842699560E+04    0.40799E-02   -0.22301E-01 11536   0.171E+00    0.835E-01
DAV:   4    -0.176843169019E+04   -0.46946E-02   -0.65659E-02  9480   0.142E+00    0.349E-01
DAV:   5    -0.176843268868E+04   -0.99849E-03   -0.14093E-02  9912   0.570E-01    0.112E-01
DAV:   6    -0.176843277351E+04   -0.84833E-04   -0.53479E-03  8976   0.284E-01    0.935E-02
DAV:   7    -0.176843279600E+04   -0.22486E-04   -0.10691E-03  6800   0.909E-02
   1 F= -.17684328E+04 E0= -.17684183E+04  d E =-.290442E-01

  free  energy   TOTEN  =     -1768.43279600 eV
  energy  without entropy=    -1768.40375178  energy(sigma->0) =    -1768.41827389
```

It started from PET-MAD's structure, slightly shaken. In 44 steps F fell by 0.98 eV, E0 ended at −1768.4183 eV, and the largest force ended at 0.033 eV/Å. The last 17 of those steps, a run of their own, and the second sampling of k took 388 min of wall time on 16 CPU cores.

Its atoms are C 1 to 7, O 8 to 39, Sn 40 to 80 and Pb 81 to 88. These are the relaxed atoms nearest to the defect, and any others that moved far.

| Atom | From the defect (Å) | Offset x, y, z (Å) | Moved (Å) |
|---|---|---|---|
| Sn40 (the defect's) | 0.00 | 0.00 0.00 0.00 | 0.91 |
| O13 | 2.07 | 0.42 1.79 −0.97 | 0.08 |
| O19 | 2.11 | −0.80 1.40 1.36 | 0.59 |
| O9 | 2.15 | −1.90 −0.55 −0.84 | 1.61 |
| O23 | 2.67 | 0.32 −0.44 −2.61 | 0.69 |
| Sn44 | 3.07 | −1.96 −2.34 0.29 | 1.33 |
| Sn54 | 3.25 | −0.44 3.21 0.31 | 0.49 |
| O32 | 3.25 | 3.01 −0.70 −1.01 | 0.23 |
| O34 | 3.40 | 3.21 1.11 0.23 | 0.19 |
| C7 | 3.43 | 3.24 0.58 −0.96 | 0.21 |
| Sn63 | 3.45 | 2.91 −1.51 1.07 | 0.20 |
| Sn53 | 3.54 | −1.89 −0.60 −2.93 | 0.39 |
| Sn41 | 3.54 | 0.56 1.73 −3.04 | 0.31 |
| O21 | 3.55 | 1.45 −3.05 −1.10 | 0.13 |
| O14 | 3.66 | −3.08 −1.16 1.62 | 0.69 |
| O10 | 3.96 | −1.52 −2.95 −2.16 | 1.04 |
| C1 | 4.59 | −0.61 −3.71 −2.62 | 0.61 |
| O12 | 4.88 | 0.18 −3.34 −3.56 | 0.87 |
| O24 | 4.92 | −0.72 4.18 −2.49 | 0.59 |
| O16 | 5.06 | −4.91 −0.67 −1.01 | 0.36 |
| Sn43 | 5.35 | −5.07 −1.19 1.19 | 0.56 |
| C5 | 6.00 | −0.67 5.46 −2.38 | 0.35 |
| O26 | 6.37 | −1.30 6.07 −1.42 | 0.32 |
| Sn64 | 6.87 | −0.68 6.82 0.53 | 0.39 |

E_defect − E_perfect = −1768.4183 − (−1753.2838) = −15.135 eV.

With the second sampling of k the same atoms gave this.

```
   1 F= -.17685552E+04 E0= -.17685319E+04  d E =-.466662E-01
```

There the difference is −1768.5319 − (−1753.6840) = −14.848 eV, which is the one used, as that mesh is denser. The error bar is √(0.287² + 0.004²), which is rounded to 0.29 eV.

Against the pure elements, E_f = −14.848 − (−24.338) + (−9.865) = −0.37 ± 0.29 eV. It becomes −0.37 − (0.26) + (0.26) = −0.37 eV when fixed by the rival phases.

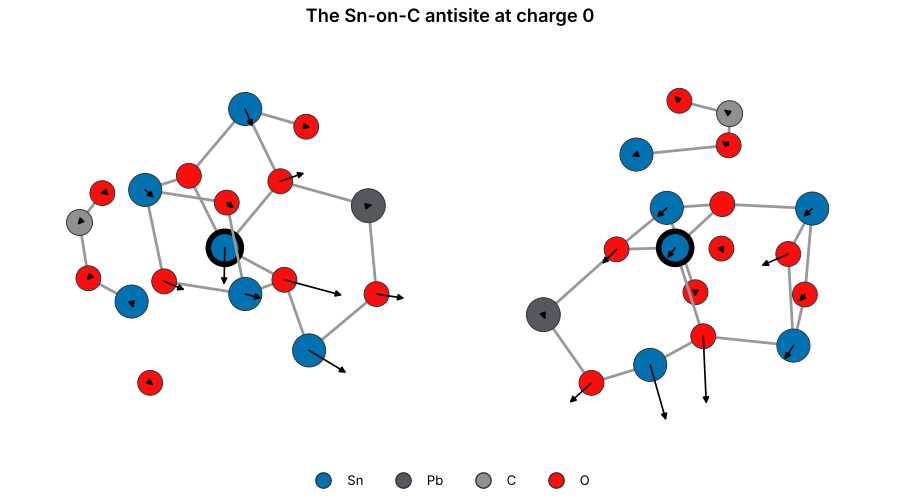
The relaxed atoms within 3.9 Å of the Sn-on-C antisite at charge 0, in two views. The defect's own atom has a thick black ring. An arrow starts at an atom's new place and shows the move that brought it there, at true scale, where that is over 0.1 Å.

#### The Pb vacancy, on site Pb1

##### Charge 0

VASP printed this energy after each step of the relaxation, in eV, and then these last iterations.

```
   1 F= -.16967872E+04 E0= -.16967585E+04  d E =-.573014E-01
   1 F= -.16968713E+04 E0= -.16968548E+04  d E =-.169687E+04
   2 F= -.16970491E+04 E0= -.16970334E+04  d E =-.169705E+04
   3 F= -.16970252E+04 E0= -.16970040E+04  d E =-.169703E+04
   4 F= -.16971891E+04 E0= -.16971710E+04  d E =-.169719E+04
   5 F= -.16971807E+04 E0= -.16971606E+04  d E =-.169718E+04
   6 F= -.16972456E+04 E0= -.16972234E+04  d E =-.169725E+04
   7 F= -.16972284E+04 E0= -.16972076E+04  d E =-.169723E+04
   8 F= -.16972696E+04 E0= -.16972469E+04  d E =-.169727E+04
   9 F= -.16972657E+04 E0= -.16972421E+04  d E =-.169727E+04
  10 F= -.16972858E+04 E0= -.16972624E+04  d E =-.169729E+04
  11 F= -.16972845E+04 E0= -.16972614E+04  d E =-.169728E+04
  12 F= -.16972966E+04 E0= -.16972739E+04  d E =-.169730E+04
  13 F= -.16972937E+04 E0= -.16972705E+04  d E =-.169729E+04
  14 F= -.16973007E+04 E0= -.16972775E+04  d E =-.169730E+04
  15 F= -.16973001E+04 E0= -.16972767E+04  d E =-.169730E+04
  16 F= -.16973035E+04 E0= -.16972799E+04  d E =-.169730E+04
  17 F= -.16972998E+04 E0= -.16972751E+04  d E =-.169730E+04
  18 F= -.16973041E+04 E0= -.16972796E+04  d E =-.169730E+04
  19 F= -.16973000E+04 E0= -.16972766E+04  d E =-.169730E+04
  20 F= -.16973051E+04 E0= -.16972813E+04  d E =-.169731E+04
  21 F= -.16973024E+04 E0= -.16972782E+04  d E =-.169730E+04
   1 F= -.16973063E+04 E0= -.16972822E+04  d E =-.481272E-01

       N       E                     dE             d eps       ncg     rms          rms(c)
...
DAV:   2    -0.169731107494E+04    0.17472E+00   -0.81772E-01 10024   0.378E+00    0.214E+00
DAV:   3    -0.169729847596E+04    0.12599E-01   -0.35585E-01 11512   0.215E+00    0.984E-01
DAV:   4    -0.169730555304E+04   -0.70771E-02   -0.91135E-02  9560   0.151E+00    0.406E-01
DAV:   5    -0.169730627307E+04   -0.72003E-03   -0.20671E-02 10112   0.582E-01    0.148E-01
DAV:   6    -0.169730633406E+04   -0.60992E-04   -0.59542E-03  8508   0.289E-01    0.112E-01
DAV:   7    -0.169730627013E+04    0.63935E-04   -0.13510E-03  7960   0.108E-01
   1 F= -.16973063E+04 E0= -.16972822E+04  d E =-.481272E-01

  free  energy   TOTEN  =     -1697.30627013 eV
  energy  without entropy=    -1697.25814288  energy(sigma->0) =    -1697.28220650
```

It started from PET-MAD's structure, slightly shaken. In 23 steps F fell by 0.52 eV, E0 ended at −1697.2822 eV, and the largest force ended at 0.034 eV/Å. The relaxation and the second sampling of k took 150 min of wall time on 16 CPU cores.

Its atoms are C 1 to 8, O 9 to 40, Sn 41 to 80 and Pb 81 to 87. These are the relaxed atoms nearest to the defect, and any others that moved far.

| Atom | From the defect (Å) | Offset x, y, z (Å) | Moved (Å) |
|---|---|---|---|
| Sn76 | 2.66 | −1.33 −2.03 −1.10 | 0.50 |
| Sn58 | 2.93 | −1.65 1.94 −1.44 | 0.23 |
| Sn67 | 2.95 | 1.71 −2.04 −1.27 | 0.14 |
| Sn48 | 3.37 | −0.06 0.49 −3.33 | 0.14 |
| Pb86 | 3.51 | 3.49 0.34 0.13 | 0.17 |
| O13 | 3.62 | 0.85 2.10 2.82 | 0.05 |
| Pb82 | 3.69 | −3.66 0.37 0.19 | 0.19 |
| O32 | 3.76 | −0.45 −2.50 2.77 | 0.01 |
| Sn59 | 3.81 | 2.28 2.83 −1.11 | 0.06 |
| Sn61 | 3.85 | 1.63 −2.22 2.70 | 0.04 |
| O9 | 3.93 | 0.60 0.13 3.88 | 0.04 |
| Sn62 | 3.95 | −1.83 −1.07 3.34 | 0.03 |
| C2 | 4.10 | 0.41 1.42 3.82 | 0.05 |
| Sn45 | 4.14 | −0.16 4.13 −0.24 | 0.09 |
| Sn47 | 5.83 | −5.36 −1.92 −1.26 | 0.35 |

E_defect − E_perfect = −1697.2822 − (−1753.2838) = 56.002 eV.

With the second sampling of k the same atoms gave this.

```
   1 F= -.16974102E+04 E0= -.16973876E+04  d E =-.452120E-01
```

There the difference is −1697.3876 − (−1753.6840) = 56.296 eV, which is the one used, as that mesh is denser. The error bar is √(0.295² + 0.003²), which is rounded to 0.30 eV.

Against the pure elements, E_f = 56.296 + (−55.900) = 0.40 ± 0.30 eV. It becomes 0.40 + (0.26) = 0.66 eV when fixed by the rival phases.

#### The Pb interstitial, from void 6

##### Charge 0

VASP printed this energy after each step of the relaxation, in eV, and then these last iterations.

```
   1 F= -.18080601E+04 E0= -.18080266E+04  d E =-.668763E-01
   1 F= -.18078319E+04 E0= -.18078057E+04  d E =-.180783E+04
   2 F= -.18083094E+04 E0= -.18082783E+04  d E =-.180831E+04
   3 F= -.18082801E+04 E0= -.18082498E+04  d E =-.180828E+04
   4 F= -.18084188E+04 E0= -.18083888E+04  d E =-.180842E+04
   5 F= -.18084528E+04 E0= -.18084232E+04  d E =-.180845E+04
   6 F= -.18084888E+04 E0= -.18084587E+04  d E =-.180849E+04
   7 F= -.18084994E+04 E0= -.18084695E+04  d E =-.180850E+04
   8 F= -.18085191E+04 E0= -.18084887E+04  d E =-.180852E+04
   9 F= -.18085300E+04 E0= -.18085000E+04  d E =-.180853E+04
  10 F= -.18085449E+04 E0= -.18085163E+04  d E =-.180854E+04
  11 F= -.18085541E+04 E0= -.18085267E+04  d E =-.180855E+04
  12 F= -.18085584E+04 E0= -.18085321E+04  d E =-.180856E+04
  13 F= -.18085586E+04 E0= -.18085347E+04  d E =-.180856E+04
  14 F= -.18085627E+04 E0= -.18085385E+04  d E =-.180856E+04
  15 F= -.18085634E+04 E0= -.18085371E+04  d E =-.180856E+04
  16 F= -.18085659E+04 E0= -.18085402E+04  d E =-.180857E+04
  17 F= -.18085584E+04 E0= -.18085344E+04  d E =-.180856E+04
  18 F= -.18085672E+04 E0= -.18085424E+04  d E =-.180857E+04
  19 F= -.18085595E+04 E0= -.18085318E+04  d E =-.180856E+04
  20 F= -.18085681E+04 E0= -.18085422E+04  d E =-.180857E+04
  21 F= -.18085655E+04 E0= -.18085417E+04  d E =-.180857E+04
   1 F= -.18085681E+04 E0= -.18085437E+04  d E =-.488855E-01

       N       E                     dE             d eps       ncg     rms          rms(c)
...
DAV:   2    -0.180856786816E+04    0.11728E+00   -0.61230E-01 10864   0.347E+00    0.223E+00
DAV:   3    -0.180856229523E+04    0.55729E-02   -0.25666E-01 11408   0.174E+00    0.937E-01
DAV:   4    -0.180856888912E+04   -0.65939E-02   -0.68912E-02  9904   0.104E+00    0.367E-01
DAV:   5    -0.180856813725E+04    0.75188E-03   -0.12973E-02 10376   0.409E-01    0.155E-01
DAV:   6    -0.180856826818E+04   -0.13093E-03   -0.48995E-03  9504   0.162E-01    0.973E-02
DAV:   7    -0.180856813143E+04    0.13675E-03   -0.85706E-04  6536   0.107E-01
   1 F= -.18085681E+04 E0= -.18085437E+04  d E =-.488855E-01

  free  energy   TOTEN  =     -1808.56813143 eV
  energy  without entropy=    -1808.51924588  energy(sigma->0) =    -1808.54368866
```

It started from PET-MAD's structure, slightly shaken. In 23 steps F fell by 0.51 eV, E0 ended at −1808.5437 eV, and the largest force ended at 0.027 eV/Å. The relaxation and the second sampling of k took 160 min of wall time on 16 CPU cores.

Its atoms are C 1 to 8, O 9 to 40, Sn 41 to 80 and Pb 81 to 89. These are the relaxed atoms nearest to the defect, and any others that moved far.

| Atom | From the defect (Å) | Offset x, y, z (Å) | Moved (Å) |
|---|---|---|---|
| Pb89 (the defect's) | 0.00 | 0.00 0.00 0.00 |  |
| Sn58 | 3.04 | −0.04 −0.04 −3.04 | 0.30 |
| Sn45 | 3.15 | 1.80 2.06 −1.56 | 0.23 |
| O13 | 3.20 | 2.76 0.03 1.62 | 0.13 |
| Pb83 | 3.24 | −2.16 −1.96 −1.40 | 0.34 |
| Pb81 | 3.24 | 2.20 −1.82 −1.54 | 0.55 |
| Sn53 | 3.31 | 1.48 2.37 1.77 | 0.25 |
| Sn52 | 3.46 | −2.86 0.98 1.69 | 0.17 |
| Sn50 | 3.47 | −1.74 2.81 −1.09 | 0.34 |
| C2 | 3.52 | 2.29 −0.67 2.59 | 0.07 |
| Sn62 | 3.78 | −0.06 −3.15 2.09 | 0.05 |
| O11 | 3.86 | 1.58 −0.11 3.52 | 0.05 |
| O9 | 4.08 | 2.44 −1.96 2.61 | 0.05 |
| Sn79 | 4.31 | −3.50 0.65 −2.42 | 0.15 |

E_defect − E_perfect = −1808.5437 − (−1753.2838) = −55.260 eV.

With the second sampling of k the same atoms gave this.

```
   1 F= -.18088343E+04 E0= -.18088026E+04  d E =-.635007E-01
```

There the difference is −1808.8026 − (−1753.6840) = −55.119 eV, which is the one used, as that mesh is denser. The error bar is √(0.141² + 0.006²), which is rounded to 0.14 eV.

Against the pure elements, E_f = −55.119 − (−55.900) = 0.78 ± 0.14 eV. It becomes 0.78 − (0.26) = 0.52 eV when fixed by the rival phases.

#### The Pb-on-Sn antisite, on site Sn12

##### Charge 0

VASP printed this energy after each step of the relaxation, in eV, and then these last iterations.

```
   1 F= -.17846422E+04 E0= -.17846088E+04  d E =-.668367E-01
   1 F= -.17846521E+04 E0= -.17846302E+04  d E =-.178465E+04
   2 F= -.17848779E+04 E0= -.17848532E+04  d E =-.178488E+04
   3 F= -.17848643E+04 E0= -.17848396E+04  d E =-.178486E+04
   4 F= -.17849706E+04 E0= -.17849475E+04  d E =-.178497E+04
   5 F= -.17849751E+04 E0= -.17849536E+04  d E =-.178498E+04
   6 F= -.17850347E+04 E0= -.17850151E+04  d E =-.178503E+04
   7 F= -.17850406E+04 E0= -.17850214E+04  d E =-.178504E+04
   8 F= -.17850607E+04 E0= -.17850425E+04  d E =-.178506E+04
   9 F= -.17850628E+04 E0= -.17850471E+04  d E =-.178506E+04
  10 F= -.17850724E+04 E0= -.17850557E+04  d E =-.178507E+04
  11 F= -.17850709E+04 E0= -.17850538E+04  d E =-.178507E+04
  12 F= -.17850780E+04 E0= -.17850613E+04  d E =-.178508E+04
  13 F= -.17850769E+04 E0= -.17850604E+04  d E =-.178508E+04
  14 F= -.17850823E+04 E0= -.17850656E+04  d E =-.178508E+04
  15 F= -.17850812E+04 E0= -.17850640E+04  d E =-.178508E+04
  16 F= -.17850850E+04 E0= -.17850677E+04  d E =-.178508E+04
  17 F= -.17850842E+04 E0= -.17850667E+04  d E =-.178508E+04
  18 F= -.17850861E+04 E0= -.17850685E+04  d E =-.178509E+04
   1 F= -.17850851E+04 E0= -.17850677E+04  d E =-.348447E-01

       N       E                     dE             d eps       ncg     rms          rms(c)
...
DAV:   3    -0.178507683121E+04    0.99541E-02   -0.30112E-01 11744   0.206E+00    0.980E-01
DAV:   4    -0.178508536497E+04   -0.85338E-02   -0.97766E-02  9400   0.139E+00    0.438E-01
DAV:   5    -0.178508512482E+04    0.24015E-03   -0.20881E-02 10416   0.456E-01    0.188E-01
DAV:   6    -0.178508523849E+04   -0.11368E-03   -0.58355E-03  9568   0.232E-01    0.125E-01
DAV:   7    -0.178508505378E+04    0.18471E-03   -0.14754E-03  8320   0.110E-01    0.583E-02
DAV:   8    -0.178508507267E+04   -0.18889E-04   -0.69925E-04  6184   0.741E-02
   1 F= -.17850851E+04 E0= -.17850677E+04  d E =-.348447E-01

  free  energy   TOTEN  =     -1785.08507267 eV
  energy  without entropy=    -1785.05022793  energy(sigma->0) =    -1785.06765030
```

It started from PET-MAD's structure, slightly shaken. In 20 steps F fell by 0.44 eV, E0 ended at −1785.0676 eV, and the largest force ended at 0.038 eV/Å. The relaxation and the second sampling of k took 366 min of wall time on 16 CPU cores.

Its atoms are C 1 to 8, O 9 to 40, Sn 41 to 79 and Pb 80 to 88. These are the relaxed atoms nearest to the defect, and any others that moved far.

| Atom | From the defect (Å) | Offset x, y, z (Å) | Moved (Å) |
|---|---|---|---|
| Pb80 (the defect's) | 0.00 | 0.00 0.00 0.00 | 0.15 |
| O40 | 2.20 | −1.43 1.67 −0.13 | 0.14 |
| O29 | 2.50 | −2.28 −1.02 0.05 | 0.07 |
| O17 | 2.54 | 1.01 1.15 2.02 | 0.08 |
| O38 | 2.57 | −0.38 −1.27 2.20 | 0.06 |
| C6 | 3.33 | −2.67 −1.68 1.07 | 0.04 |
| C4 | 3.43 | 1.19 2.44 2.11 | 0.04 |
| C3 | 3.45 | 0.44 −2.07 2.73 | 0.06 |
| Sn50 | 3.46 | 0.74 2.10 −2.65 | 0.04 |
| O21 | 3.56 | 1.39 3.11 1.04 | 0.02 |
| O26 | 3.68 | −2.25 1.48 2.51 | 0.06 |
| Sn72 | 3.75 | −3.51 1.31 0.06 | 0.05 |
| Sn78 | 3.92 | −0.79 −0.31 −3.83 | 0.03 |
| Sn60 | 3.97 | −1.28 3.75 −0.08 | 0.08 |

E_defect − E_perfect = −1785.0676 − (−1753.2838) = −31.784 eV.

With the second sampling of k the same atoms gave this.

```
   1 F= -.17854827E+04 E0= -.17854606E+04  d E =-.443424E-01
```

There the difference is −1785.4606 − (−1753.6840) = −31.777 eV, which is the one used, as that mesh is denser. The error bar is √(0.007² + 0.003²), which is rounded to 0.01 eV.

Against the pure elements, E_f = −31.777 + (−24.338) − (−55.900) = −0.21 ± 0.01 eV. It becomes −0.21 + (0.26) − (0.26) = −0.21 eV when fixed by the rival phases.

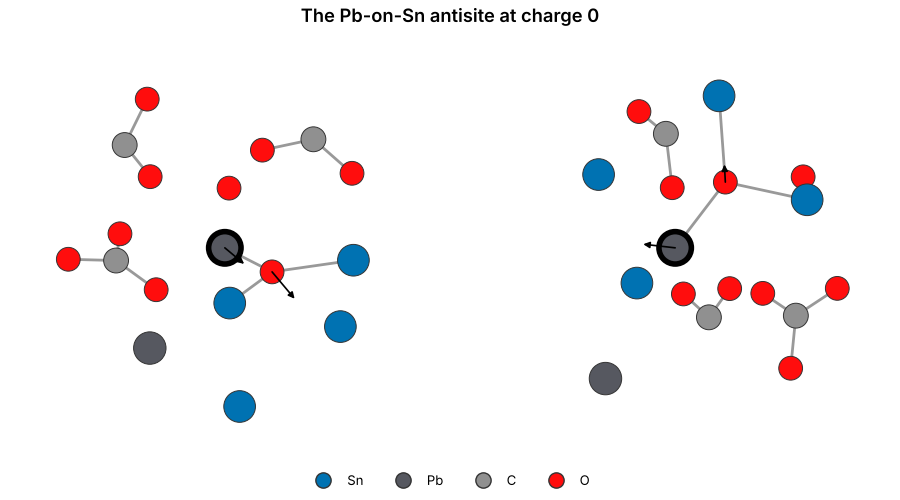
The relaxed atoms within 4.1 Å of the Pb-on-Sn antisite at charge 0, in two views. The defect's own atom has a thick black ring. An arrow starts at an atom's new place and shows the move that brought it there, 6 times enlarged, where that is over 0.1 Å.

#### The Pb-on-C antisite, on site C1

##### Charge 0

VASP printed this energy after each step of the relaxation, in eV, and then these last iterations.

```
   1 F= -.17985909E+04 E0= -.17985572E+04  d E =-.675252E-01
   1 F= -.17988775E+04 E0= -.17988565E+04  d E =-.179888E+04
   2 F= -.17991572E+04 E0= -.17991354E+04  d E =-.179916E+04
   3 F= -.17991809E+04 E0= -.17991563E+04  d E =-.179918E+04
   4 F= -.17993523E+04 E0= -.17993287E+04  d E =-.179935E+04
   5 F= -.17993832E+04 E0= -.17993629E+04  d E =-.179938E+04
   6 F= -.17994587E+04 E0= -.17994380E+04  d E =-.179946E+04
   7 F= -.17994709E+04 E0= -.17994501E+04  d E =-.179947E+04
   8 F= -.17995206E+04 E0= -.17995015E+04  d E =-.179952E+04
   9 F= -.17995237E+04 E0= -.17995061E+04  d E =-.179952E+04
  10 F= -.17995484E+04 E0= -.17995313E+04  d E =-.179955E+04
  11 F= -.17995445E+04 E0= -.17995280E+04  d E =-.179954E+04
  12 F= -.17995612E+04 E0= -.17995451E+04  d E =-.179956E+04
  13 F= -.17995631E+04 E0= -.17995478E+04  d E =-.179956E+04
  14 F= -.17995724E+04 E0= -.17995580E+04  d E =-.179957E+04
  15 F= -.17995745E+04 E0= -.17995600E+04  d E =-.179957E+04
  16 F= -.17995825E+04 E0= -.17995684E+04  d E =-.179958E+04
  17 F= -.17995843E+04 E0= -.17995705E+04  d E =-.179958E+04
  18 F= -.17995896E+04 E0= -.17995754E+04  d E =-.179959E+04
  19 F= -.17995903E+04 E0= -.17995756E+04  d E =-.179959E+04
  20 F= -.17995939E+04 E0= -.17995790E+04  d E =-.179959E+04
  21 F= -.17995947E+04 E0= -.17995796E+04  d E =-.179959E+04
  22 F= -.17995956E+04 E0= -.17995806E+04  d E =-.179960E+04
  23 F= -.17995982E+04 E0= -.17995831E+04  d E =-.179960E+04
  24 F= -.17995982E+04 E0= -.17995829E+04  d E =-.179960E+04
  25 F= -.17996008E+04 E0= -.17995855E+04  d E =-.179960E+04
  26 F= -.17996005E+04 E0= -.17995850E+04  d E =-.179960E+04
   1 F= -.17996040E+04 E0= -.17995883E+04  d E =-.312398E-01

       N       E                     dE             d eps       ncg     rms          rms(c)
...
DAV:   6    -0.179960618378E+04   -0.39659E-02   -0.82510E-02 11120   0.655E-01    0.397E-01
DAV:   7    -0.179960416419E+04    0.20196E-02   -0.99868E-03 10376   0.351E-01    0.248E-01
DAV:   8    -0.179960452676E+04   -0.36256E-03   -0.20811E-02  8656   0.281E-01    0.188E-01
DAV:   9    -0.179960413085E+04    0.39591E-03   -0.38288E-03  8952   0.162E-01    0.135E-01
DAV:  10    -0.179960394286E+04    0.18798E-03   -0.26624E-03  6872   0.949E-02    0.349E-02
DAV:  11    -0.179960396211E+04   -0.19252E-04   -0.61088E-04  6312   0.469E-02
   1 F= -.17996040E+04 E0= -.17995883E+04  d E =-.312398E-01

  free  energy   TOTEN  =     -1799.60396211 eV
  energy  without entropy=    -1799.57272230  energy(sigma->0) =    -1799.58834221
```

It started from PET-MAD's structure, slightly shaken. In 28 steps F fell by 1.01 eV, E0 ended at −1799.5883 eV, and the largest force ended at 0.094 eV/Å. The relaxation and the second sampling of k took 428 min of wall time on 16 CPU cores.

Its atoms are C 1 to 7, O 8 to 39, Sn 40 to 79 and Pb 80 to 88. These are the relaxed atoms nearest to the defect, and any others that moved far.

| Atom | From the defect (Å) | Offset x, y, z (Å) | Moved (Å) |
|---|---|---|---|
| Pb80 (the defect's) | 0.00 | 0.00 0.00 0.00 | 0.98 |
| O13 | 2.22 | 0.34 1.94 −1.04 | 0.06 |
| O19 | 2.27 | −0.95 1.55 1.37 | 0.74 |
| O9 | 2.32 | −2.04 −0.63 −0.91 | 1.72 |
| O23 | 2.69 | 0.21 −0.37 −2.65 | 0.73 |
| O32 | 3.20 | 2.93 −0.70 −1.08 | 0.26 |
| Sn43 | 3.23 | −2.19 −2.37 0.21 | 1.52 |
| O34 | 3.28 | 3.08 1.12 0.16 | 0.17 |
| Sn53 | 3.34 | −0.56 3.28 0.26 | 0.50 |
| C7 | 3.34 | 3.13 0.58 −1.03 | 0.22 |
| Sn62 | 3.43 | 2.90 −1.52 1.02 | 0.27 |
| O21 | 3.45 | 1.30 −3.00 −1.10 | 0.21 |
| Sn40 | 3.60 | 0.44 1.79 −3.09 | 0.35 |
| Sn52 | 3.64 | −2.02 −0.54 −2.98 | 0.46 |
| O14 | 3.74 | −3.21 −1.12 1.56 | 0.76 |
| O15 | 3.84 | −1.65 1.56 −3.09 | 0.30 |
| O10 | 4.34 | −2.06 −3.17 −2.14 | 1.18 |
| C1 | 4.60 | −0.97 −3.67 −2.60 | 0.56 |
| O12 | 4.66 | −0.28 −3.06 −3.50 | 0.49 |
| C3 | 4.85 | −4.69 0.63 −1.04 | 0.32 |
| O24 | 5.15 | −0.91 4.26 −2.75 | 0.81 |
| O30 | 5.21 | 4.91 −1.29 1.16 | 0.34 |
| O16 | 5.26 | −5.12 −0.61 −1.05 | 0.51 |
| O11 | 5.35 | −4.40 −3.05 0.14 | 0.37 |

E_defect − E_perfect = −1799.5883 − (−1753.2838) = −46.305 eV.

With the second sampling of k the same atoms gave this.

```
   1 F= -.17997054E+04 E0= -.17996785E+04  d E =-.538729E-01
```

There the difference is −1799.6785 − (−1753.6840) = −45.994 eV, which is the one used, as that mesh is denser. The error bar is √(0.310² + 0.006²), which is rounded to 0.31 eV.

Against the pure elements, E_f = −45.994 − (−55.900) + (−9.865) = 0.04 ± 0.31 eV. It becomes 0.04 − (0.26) + (0.26) = 0.04 eV when fixed by the rival phases.

#### The C vacancy, on site C2

##### Charge 0

VASP printed this energy after each step of the relaxation, in eV, and then these last iterations.

```
   1 F= -.17417027E+04 E0= -.17416512E+04  d E =-.102957E+00
   1 F= -.17423872E+04 E0= -.17423446E+04  d E =-.174239E+04
   2 F= -.17425949E+04 E0= -.17425605E+04  d E =-.174259E+04
   3 F= -.17427681E+04 E0= -.17427397E+04  d E =-.174277E+04
   4 F= -.17429619E+04 E0= -.17429361E+04  d E =-.174296E+04
   5 F= -.17430244E+04 E0= -.17430022E+04  d E =-.174302E+04
   6 F= -.17430768E+04 E0= -.17430526E+04  d E =-.174308E+04
   7 F= -.17431172E+04 E0= -.17430937E+04  d E =-.174312E+04
   8 F= -.17431437E+04 E0= -.17431206E+04  d E =-.174314E+04
   9 F= -.17431639E+04 E0= -.17431411E+04  d E =-.174316E+04
  10 F= -.17431851E+04 E0= -.17431624E+04  d E =-.174319E+04
  11 F= -.17431994E+04 E0= -.17431764E+04  d E =-.174320E+04
  12 F= -.17432156E+04 E0= -.17431935E+04  d E =-.174322E+04
  13 F= -.17432301E+04 E0= -.17432087E+04  d E =-.174323E+04
  14 F= -.17432398E+04 E0= -.17432182E+04  d E =-.174324E+04
  15 F= -.17432438E+04 E0= -.17432228E+04  d E =-.174324E+04
  16 F= -.17432534E+04 E0= -.17432327E+04  d E =-.174325E+04
  17 F= -.17432558E+04 E0= -.17432349E+04  d E =-.174326E+04
  18 F= -.17432627E+04 E0= -.17432424E+04  d E =-.174326E+04
  19 F= -.17432671E+04 E0= -.17432474E+04  d E =-.174327E+04
  20 F= -.17432718E+04 E0= -.17432520E+04  d E =-.174327E+04
   1 F= -.17432718E+04 E0= -.17432520E+04  d E =-.395352E-01
   1 F= -.17432717E+04 E0= -.17432520E+04  d E =-.395466E-01
   1 F= -.17432631E+04 E0= -.17432439E+04  d E =-.174326E+04
   2 F= -.17432761E+04 E0= -.17432567E+04  d E =-.174328E+04
   3 F= -.17432767E+04 E0= -.17432574E+04  d E =-.174328E+04
   4 F= -.17432780E+04 E0= -.17432594E+04  d E =-.174328E+04
   5 F= -.17432806E+04 E0= -.17432633E+04  d E =-.174328E+04
   6 F= -.17432807E+04 E0= -.17432648E+04  d E =-.174328E+04
   7 F= -.17432307E+04 E0= -.17432175E+04  d E =-.174323E+04
   8 F= -.17432832E+04 E0= -.17432685E+04  d E =-.174328E+04
   9 F= -.17432828E+04 E0= -.17432688E+04  d E =-.174328E+04
  10 F= -.17432859E+04 E0= -.17432720E+04  d E =-.174329E+04
  11 F= -.17432794E+04 E0= -.17432643E+04  d E =-.174328E+04
  12 F= -.17432873E+04 E0= -.17432722E+04  d E =-.174329E+04
  13 F= -.17432784E+04 E0= -.17432645E+04  d E =-.174328E+04
  14 F= -.17432885E+04 E0= -.17432740E+04  d E =-.174329E+04
  15 F= -.17432887E+04 E0= -.17432735E+04  d E =-.174329E+04
   1 F= -.17432901E+04 E0= -.17432750E+04  d E =-.301090E-01
   1 F= -.17430757E+04 E0= -.17430627E+04  d E =-.261955E-01
   1 F= -.17432901E+04 E0= -.17432750E+04  d E =-.301107E-01

       N       E                     dE             d eps       ncg     rms          rms(c)
...
DAV:   7    -0.174328341246E+04    0.18981E-01   -0.40952E-01  9648   0.213E+00    0.108E+00
DAV:   8    -0.174329034083E+04   -0.69284E-02   -0.21336E-01 10224   0.130E+00    0.498E-01
DAV:   9    -0.174328950770E+04    0.83313E-03   -0.38539E-02  9640   0.702E-01    0.288E-01
DAV:  10    -0.174329006825E+04   -0.56055E-03   -0.18374E-02  9488   0.380E-01    0.184E-01
DAV:  11    -0.174329018933E+04   -0.12108E-03   -0.50184E-03  9664   0.177E-01    0.129E-01
DAV:  12    -0.174329009524E+04    0.94092E-04   -0.16970E-03  7608   0.991E-02
   1 F= -.17432901E+04 E0= -.17432750E+04  d E =-.301107E-01

  free  energy   TOTEN  =     -1743.29009524 eV
  energy  without entropy=    -1743.25998458  energy(sigma->0) =    -1743.27503991
```

It started from PET-MAD's structure, slightly shaken. In 41 steps F fell by 1.59 eV, E0 ended at −1743.2750 eV, and the largest force ended at 0.058 eV/Å. The last 19 of those steps, a run of their own, and the second sampling of k took 273 min of wall time on 16 CPU cores.

Its atoms are C 1 to 7, O 8 to 39, Sn 40 to 79 and Pb 80 to 87. These are the relaxed atoms nearest to the defect, and any others that moved far.

| Atom | From the defect (Å) | Offset x, y, z (Å) | Moved (Å) |
|---|---|---|---|
| O10 | 1.48 | −0.58 0.81 1.09 | 0.28 |
| O8 | 1.86 | −0.07 −1.75 −0.62 | 0.85 |
| Sn73 | 1.86 | 0.08 −1.23 1.40 | 1.04 |
| O12 | 2.05 | 0.81 0.88 −1.67 | 0.78 |
| Sn52 | 2.32 | −0.54 2.19 −0.58 | 0.98 |
| O21 | 2.51 | 2.39 0.31 0.69 | 0.41 |
| Pb80 | 2.88 | 0.18 −0.88 −2.74 | 1.39 |
| O38 | 3.20 | −1.81 −2.31 1.28 | 0.36 |
| Sn71 | 3.36 | 2.73 1.56 −1.18 | 0.29 |
| Sn43 | 3.36 | −0.17 1.54 2.98 | 0.15 |
| O23 | 3.44 | 1.46 3.07 −0.54 | 0.67 |
| Sn61 | 3.47 | −2.15 −2.62 −0.77 | 0.31 |
| C6 | 3.48 | 3.18 −0.46 1.34 | 0.28 |
| O33 | 3.73 | 3.05 −1.75 1.25 | 0.28 |
| O9 | 3.76 | 0.08 3.33 1.74 | 0.42 |
| O31 | 4.45 | −0.87 −4.19 −1.22 | 0.33 |
| O14 | 4.66 | −2.03 2.35 3.48 | 0.31 |
| Sn44 | 4.83 | −0.57 2.99 −3.75 | 0.45 |
| O32 | 4.94 | 4.02 2.70 1.01 | 0.51 |
| C1 | 4.99 | 0.38 4.48 2.17 | 0.34 |
| Sn57 | 5.17 | −2.02 0.56 −4.73 | 0.68 |
| Sn40 | 5.39 | 1.42 5.11 −0.93 | 0.38 |
| Pb82 | 5.48 | −4.17 −1.18 −3.35 | 0.45 |
| O35 | 5.61 | 0.25 −4.63 3.15 | 0.31 |

E_defect − E_perfect = −1743.2750 − (−1753.2838) = 10.009 eV.

With the second sampling of k the same atoms gave this.

```
   1 F= -.17432585E+04 E0= -.17432360E+04  d E =-.450646E-01
```

There the difference is −1743.2360 − (−1753.6840) = 10.448 eV, which is the one used, as that mesh is denser. The error bar is √(0.439² + 0.001²), which is rounded to 0.44 eV.

Against the pure elements, E_f = 10.448 + (−9.865) = 0.58 ± 0.44 eV. It becomes 0.58 + (0.26) = 0.85 eV when fixed by the rival phases.

#### The C interstitial, from void 2

##### Charge 0

VASP printed this energy after each step of the relaxation, in eV, and then these last iterations.

```
   1 F= -.17592457E+04 E0= -.17592158E+04  d E =-.597250E-01
   1 F= -.17596289E+04 E0= -.17596065E+04  d E =-.175963E+04
   2 F= -.17598474E+04 E0= -.17598267E+04  d E =-.175985E+04
   3 F= -.17599686E+04 E0= -.17599474E+04  d E =-.175997E+04
   4 F= -.17600662E+04 E0= -.17600466E+04  d E =-.176007E+04
   5 F= -.17600983E+04 E0= -.17600788E+04  d E =-.176010E+04
   6 F= -.17601318E+04 E0= -.17601136E+04  d E =-.176013E+04
   7 F= -.17601493E+04 E0= -.17601311E+04  d E =-.176015E+04
   8 F= -.17601661E+04 E0= -.17601491E+04  d E =-.176017E+04
   9 F= -.17601755E+04 E0= -.17601614E+04  d E =-.176018E+04
  10 F= -.17601836E+04 E0= -.17601698E+04  d E =-.176018E+04
  11 F= -.17601861E+04 E0= -.17601721E+04  d E =-.176019E+04
  12 F= -.17601899E+04 E0= -.17601767E+04  d E =-.176019E+04
  13 F= -.17601924E+04 E0= -.17601797E+04  d E =-.176019E+04
  14 F= -.17601951E+04 E0= -.17601816E+04  d E =-.176020E+04
  15 F= -.17601987E+04 E0= -.17601849E+04  d E =-.176020E+04
  16 F= -.17602014E+04 E0= -.17601880E+04  d E =-.176020E+04
  17 F= -.17602039E+04 E0= -.17601902E+04  d E =-.176020E+04
  18 F= -.17602144E+04 E0= -.17601999E+04  d E =-.176021E+04
  19 F= -.17602204E+04 E0= -.17602038E+04  d E =-.176022E+04
  20 F= -.17602463E+04 E0= -.17602300E+04  d E =-.176025E+04
  21 F= -.17602653E+04 E0= -.17602495E+04  d E =-.176027E+04
  22 F= -.17603026E+04 E0= -.17602855E+04  d E =-.176030E+04
  23 F= -.17603392E+04 E0= -.17603212E+04  d E =-.176034E+04
  24 F= -.17603589E+04 E0= -.17603414E+04  d E =-.176036E+04
   1 F= -.17603590E+04 E0= -.17603414E+04  d E =-.350777E-01
   1 F= -.17603589E+04 E0= -.17603414E+04  d E =-.350775E-01
   1 F= -.17603330E+04 E0= -.17603161E+04  d E =-.176033E+04
   2 F= -.17603796E+04 E0= -.17603620E+04  d E =-.176038E+04
   3 F= -.17603903E+04 E0= -.17603736E+04  d E =-.176039E+04
   4 F= -.17604004E+04 E0= -.17603828E+04  d E =-.176040E+04
   5 F= -.17604060E+04 E0= -.17603863E+04  d E =-.176041E+04
   6 F= -.17604179E+04 E0= -.17603980E+04  d E =-.176042E+04
   7 F= -.17604213E+04 E0= -.17604009E+04  d E =-.176042E+04
   8 F= -.17604203E+04 E0= -.17603995E+04  d E =-.176042E+04
   9 F= -.17604289E+04 E0= -.17604080E+04  d E =-.176043E+04
  10 F= -.17604283E+04 E0= -.17604074E+04  d E =-.176043E+04
  11 F= -.17604320E+04 E0= -.17604113E+04  d E =-.176043E+04
  12 F= -.17604325E+04 E0= -.17604119E+04  d E =-.176043E+04
  13 F= -.17604340E+04 E0= -.17604133E+04  d E =-.176043E+04
  14 F= -.17604321E+04 E0= -.17604111E+04  d E =-.176043E+04
  15 F= -.17604350E+04 E0= -.17604142E+04  d E =-.176043E+04
  16 F= -.17604324E+04 E0= -.17604119E+04  d E =-.176043E+04
  17 F= -.17604353E+04 E0= -.17604146E+04  d E =-.176044E+04
   1 F= -.17604347E+04 E0= -.17604141E+04  d E =-.413346E-01

       N       E                     dE             d eps       ncg     rms          rms(c)
...
DAV:   3    -0.176042484421E+04    0.11092E-01   -0.32230E-01 11424   0.210E+00    0.986E-01
DAV:   4    -0.176043341816E+04   -0.85740E-02   -0.10814E-01 10088   0.174E+00    0.450E-01
DAV:   5    -0.176043452808E+04   -0.11099E-02   -0.24119E-02  9976   0.718E-01    0.187E-01
DAV:   6    -0.176043490086E+04   -0.37278E-03   -0.10985E-02  9280   0.339E-01    0.135E-01
DAV:   7    -0.176043481198E+04    0.88883E-04   -0.18658E-03  8880   0.119E-01    0.113E-01
DAV:   8    -0.176043473157E+04    0.80403E-04   -0.11074E-03  6496   0.943E-02
   1 F= -.17604347E+04 E0= -.17604141E+04  d E =-.413346E-01

  free  energy   TOTEN  =     -1760.43473157 eV
  energy  without entropy=    -1760.39339696  energy(sigma->0) =    -1760.41406427
```

It started from PET-MAD's structure, slightly shaken. In 45 steps F fell by 1.19 eV, E0 ended at −1760.4141 eV, and the largest force ended at 0.022 eV/Å. The last 19 of those steps, a run of their own, and the second sampling of k took 286 min of wall time on 16 CPU cores.

Its atoms are C 1 to 9, O 10 to 41, Sn 42 to 81 and Pb 82 to 89. These are the relaxed atoms nearest to the defect, and any others that moved far.

| Atom | From the defect (Å) | Offset x, y, z (Å) | Moved (Å) |
|---|---|---|---|
| C9 (the defect's) | 0.00 | 0.00 0.00 0.00 |  |
| Sn46 | 2.17 | 1.50 0.99 −1.22 | 1.34 |
| Sn59 | 2.18 | −0.40 −1.62 −1.40 | 0.91 |
| Sn51 | 2.23 | −1.96 1.03 −0.24 | 0.65 |
| Sn54 | 2.26 | 0.44 0.04 2.21 | 0.27 |
| O17 | 3.17 | 0.72 2.26 2.10 | 0.17 |
| O25 | 3.31 | 2.61 0.34 2.00 | 0.28 |
| O14 | 3.74 | 1.84 −2.27 2.34 | 0.21 |
| Sn57 | 3.82 | −0.70 3.18 −1.98 | 0.86 |
| Sn60 | 3.89 | 2.82 −1.80 −1.98 | 0.78 |
| Sn61 | 3.99 | −2.02 0.50 −3.41 | 0.34 |
| Sn80 | 4.16 | −3.58 −1.49 −1.50 | 0.52 |
| Sn42 | 4.23 | 2.80 2.44 2.02 | 0.23 |
| Sn53 | 4.23 | −3.31 −1.16 2.36 | 0.09 |
| Sn58 | 4.32 | 0.98 0.83 −4.13 | 0.43 |
| Pb82 | 4.46 | 1.49 −4.18 −0.41 | 0.39 |
| Pb84 | 4.51 | −2.11 −3.98 −0.21 | 0.63 |
| Sn48 | 4.92 | 3.69 2.87 −1.53 | 0.73 |
| Pb86 | 5.31 | 1.48 5.05 −0.73 | 0.33 |
| O11 | 5.33 | 2.19 0.18 4.86 | 0.35 |
| Sn68 | 5.37 | −4.57 2.22 −1.75 | 0.61 |
| Sn71 | 5.69 | 5.60 0.88 −0.40 | 0.71 |
| Sn49 | 5.71 | 1.48 −4.00 −3.80 | 0.43 |
| Sn47 | 5.78 | −2.03 −4.19 −3.43 | 0.80 |

E_defect − E_perfect = −1760.4141 − (−1753.2838) = −7.130 eV.

With the second sampling of k the same atoms gave this.

```
   1 F= -.17605173E+04 E0= -.17604823E+04  d E =-.700620E-01
```

There the difference is −1760.4823 − (−1753.6840) = −6.798 eV, which is the one used, as that mesh is denser. The error bar is √(0.332² + 0.001²), which is rounded to 0.33 eV.

Against the pure elements, E_f = −6.798 − (−9.865) = 3.07 ± 0.33 eV. It becomes 3.07 − (0.26) = 2.80 eV when fixed by the rival phases.

#### The C-on-Sn antisite, on site Sn11

##### Charge 0

VASP printed this energy after each step of the relaxation, in eV, and then these last iterations.

```
   1 F= -.17358779E+04 E0= -.17358440E+04  d E =-.678685E-01
   1 F= -.17361429E+04 E0= -.17361150E+04  d E =-.173614E+04
   2 F= -.17362537E+04 E0= -.17362241E+04  d E =-.173625E+04
   3 F= -.17363478E+04 E0= -.17363163E+04  d E =-.173635E+04
   4 F= -.17363829E+04 E0= -.17363558E+04  d E =-.173638E+04
   5 F= -.17364229E+04 E0= -.17363952E+04  d E =-.173642E+04
   6 F= -.17364376E+04 E0= -.17364107E+04  d E =-.173644E+04
   7 F= -.17364485E+04 E0= -.17364213E+04  d E =-.173645E+04
   8 F= -.17364555E+04 E0= -.17364292E+04  d E =-.173646E+04
   9 F= -.17364593E+04 E0= -.17364331E+04  d E =-.173646E+04
  10 F= -.17364625E+04 E0= -.17364363E+04  d E =-.173646E+04
  11 F= -.17364645E+04 E0= -.17364384E+04  d E =-.173646E+04
  12 F= -.17364662E+04 E0= -.17364402E+04  d E =-.173647E+04
  13 F= -.17364684E+04 E0= -.17364427E+04  d E =-.173647E+04
  14 F= -.17364689E+04 E0= -.17364426E+04  d E =-.173647E+04
  15 F= -.17364707E+04 E0= -.17364441E+04  d E =-.173647E+04
  16 F= -.17364691E+04 E0= -.17364424E+04  d E =-.173647E+04
  17 F= -.17364720E+04 E0= -.17364455E+04  d E =-.173647E+04
  18 F= -.17364723E+04 E0= -.17364457E+04  d E =-.173647E+04
  19 F= -.17364737E+04 E0= -.17364473E+04  d E =-.173647E+04
   1 F= -.17364735E+04 E0= -.17364467E+04  d E =-.536069E-01

       N       E                     dE             d eps       ncg     rms          rms(c)
...
DAV:   4    -0.173647311082E+04   -0.14594E-01   -0.17810E-01  9408   0.186E+00    0.594E-01
DAV:   5    -0.173647329241E+04   -0.18159E-03   -0.37491E-02 10112   0.755E-01    0.245E-01
DAV:   6    -0.173647382811E+04   -0.53570E-03   -0.15119E-02  9064   0.420E-01    0.180E-01
DAV:   7    -0.173647351707E+04    0.31104E-03   -0.30674E-03  9152   0.186E-01    0.107E-01
DAV:   8    -0.173647353157E+04   -0.14502E-04   -0.24099E-03  7296   0.135E-01    0.555E-02
DAV:   9    -0.173647349865E+04    0.32926E-04   -0.27216E-04  4488   0.758E-02
   1 F= -.17364735E+04 E0= -.17364467E+04  d E =-.536069E-01

  free  energy   TOTEN  =     -1736.47349865 eV
  energy  without entropy=    -1736.41989175  energy(sigma->0) =    -1736.44669520
```

It started from PET-MAD's structure, slightly shaken. In 21 steps F fell by 0.60 eV, E0 ended at −1736.4467 eV, and the largest force ended at 0.053 eV/Å. The relaxation and the second sampling of k took 296 min of wall time on 16 CPU cores.

Its atoms are C 1 to 9, O 10 to 41, Sn 42 to 80 and Pb 81 to 88. These are the relaxed atoms nearest to the defect, and any others that moved far.

| Atom | From the defect (Å) | Offset x, y, z (Å) | Moved (Å) |
|---|---|---|---|
| C5 (the defect's) | 0.00 | 0.00 0.00 0.00 | 1.51 |
| Sn47 | 2.18 | −1.93 0.96 −0.35 | 0.34 |
| Sn76 | 2.22 | −0.17 −0.43 2.17 | 0.83 |
| Sn77 | 2.22 | 0.90 −1.95 −0.55 | 1.11 |
| Sn49 | 2.22 | 1.52 1.61 −0.16 | 0.30 |
| Sn80 | 3.73 | −1.87 −3.22 −0.05 | 0.04 |
| Sn67 | 3.76 | 3.41 −0.59 1.48 | 0.14 |
| Sn58 | 3.80 | −0.14 3.48 1.52 | 0.18 |
| Pb81 | 4.05 | 1.98 1.74 3.08 | 0.55 |
| Sn48 | 4.09 | −3.74 −0.50 1.56 | 0.33 |
| Sn69 | 4.15 | −3.67 −1.30 −1.42 | 0.08 |
| Sn50 | 4.17 | 3.70 −1.20 −1.52 | 0.14 |
| Sn65 | 4.19 | 1.29 −3.22 2.35 | 0.48 |
| Pb84 | 4.21 | −0.08 3.77 −1.88 | 0.22 |
| Pb83 | 4.31 | −2.25 1.93 3.12 | 0.33 |

E_defect − E_perfect = −1736.4467 − (−1753.2838) = 16.837 eV.

With the second sampling of k the same atoms gave this.

```
   1 F= -.17367889E+04 E0= -.17367691E+04  d E =-.396870E-01
```

There the difference is −1736.7691 − (−1753.6840) = 16.915 eV, which is the one used, as that mesh is denser. The error bar is √(0.078² + 0.003²), which is rounded to 0.08 eV.

Against the pure elements, E_f = 16.915 + (−24.338) − (−9.865) = 2.44 ± 0.08 eV. It becomes 2.44 + (0.26) − (0.26) = 2.44 eV when fixed by the rival phases.

#### The C-on-Pb antisite, on site Pb1

##### Charge 0

VASP printed this energy after each step of the relaxation, in eV, and then these last iterations.

```
   1 F= -.17040033E+04 E0= -.17039670E+04  d E =-.725831E-01
   1 F= -.17041948E+04 E0= -.17041612E+04  d E =-.170419E+04
   2 F= -.17043838E+04 E0= -.17043521E+04  d E =-.170438E+04
   3 F= -.17044063E+04 E0= -.17043772E+04  d E =-.170441E+04
   4 F= -.17044912E+04 E0= -.17044624E+04  d E =-.170449E+04
   5 F= -.17045055E+04 E0= -.17044772E+04  d E =-.170451E+04
   6 F= -.17045502E+04 E0= -.17045233E+04  d E =-.170455E+04
   7 F= -.17045520E+04 E0= -.17045269E+04  d E =-.170455E+04
   8 F= -.17045873E+04 E0= -.17045608E+04  d E =-.170459E+04
   9 F= -.17045872E+04 E0= -.17045599E+04  d E =-.170459E+04
  10 F= -.17046110E+04 E0= -.17045837E+04  d E =-.170461E+04
  11 F= -.17046104E+04 E0= -.17045824E+04  d E =-.170461E+04
  12 F= -.17046246E+04 E0= -.17045969E+04  d E =-.170462E+04
  13 F= -.17046265E+04 E0= -.17045996E+04  d E =-.170463E+04
  14 F= -.17046331E+04 E0= -.17046065E+04  d E =-.170463E+04
  15 F= -.17046319E+04 E0= -.17046055E+04  d E =-.170463E+04
  16 F= -.17046369E+04 E0= -.17046115E+04  d E =-.170464E+04
  17 F= -.17046372E+04 E0= -.17046126E+04  d E =-.170464E+04
  18 F= -.17046405E+04 E0= -.17046158E+04  d E =-.170464E+04
  19 F= -.17046392E+04 E0= -.17046147E+04  d E =-.170464E+04
  20 F= -.17046425E+04 E0= -.17046183E+04  d E =-.170464E+04
  21 F= -.17046389E+04 E0= -.17046135E+04  d E =-.170464E+04
  22 F= -.17046427E+04 E0= -.17046170E+04  d E =-.170464E+04
  23 F= -.17046364E+04 E0= -.17046115E+04  d E =-.170464E+04
   1 F= -.17046365E+04 E0= -.17046115E+04  d E =-.499433E-01

       N       E                     dE             d eps       ncg     rms          rms(c)
DAV:   1    -0.170463651238E+04   -0.17046E+04   -0.13816E-04  4456   0.646E-02    0.130E-02
DAV:   2    -0.170463651259E+04   -0.21645E-06   -0.62794E-05  4160   0.521E-02    0.967E-03
DAV:   3    -0.170463650919E+04    0.34038E-05   -0.23656E-05  4160   0.180E-02    0.409E-03
DAV:   4    -0.170463650945E+04   -0.26518E-06   -0.23368E-05  4096   0.161E-02
   1 F= -.17046365E+04 E0= -.17046115E+04  d E =-.499433E-01

  free  energy   TOTEN  =     -1704.63650945 eV
  energy  without entropy=    -1704.58656614  energy(sigma->0) =    -1704.61153780
```

It started from PET-MAD's structure, slightly shaken. In 25 steps F fell by 0.63 eV, E0 ended at −1704.6115 eV, and the largest force ended at 0.115 eV/Å. The relaxation and the second sampling of k took 359 min of wall time on 16 CPU cores.

Its atoms are C 1 to 9, O 10 to 41, Sn 42 to 81 and Pb 82 to 88. These are the relaxed atoms nearest to the defect, and any others that moved far.

| Atom | From the defect (Å) | Offset x, y, z (Å) | Moved (Å) |
|---|---|---|---|
| C5 (the defect's) | 0.00 | 0.00 0.00 0.00 | 1.53 |
| Sn59 | 2.20 | −1.13 1.75 0.71 | 1.51 |
| Sn68 | 2.20 | 1.95 −1.00 0.25 | 0.47 |
| Sn77 | 2.22 | −1.50 −1.64 0.01 | 0.23 |
| Sn49 | 2.24 | 0.07 0.61 −2.15 | 0.62 |
| Sn47 | 3.71 | −3.34 0.83 −1.38 | 0.75 |
| Sn52 | 3.94 | −2.06 −1.42 −3.04 | 0.48 |
| Sn50 | 4.02 | 2.19 −1.79 −2.86 | 0.22 |
| Sn67 | 4.02 | 3.61 0.67 −1.64 | 0.22 |
| Sn78 | 4.08 | −0.09 −3.54 −2.03 | 0.20 |
| Sn60 | 4.16 | 2.12 3.56 0.30 | 0.12 |
| Pb87 | 4.24 | 3.71 1.34 1.55 | 0.33 |
| Sn66 | 4.26 | −0.05 −4.14 1.02 | 0.37 |
| Pb83 | 4.42 | −3.87 1.11 1.83 | 0.39 |
| Sn48 | 5.48 | −5.39 −1.00 0.00 | 0.45 |
| Sn80 | 6.00 | 2.42 −5.48 0.32 | 0.34 |

E_defect − E_perfect = −1704.6115 − (−1753.2838) = 48.672 eV.

With the second sampling of k the same atoms gave this.

```
   1 F= -.17047083E+04 E0= -.17046848E+04  d E =-.469994E-01
```

There the difference is −1704.6848 − (−1753.6840) = 48.999 eV, which is the one used, as that mesh is denser. The error bar is √(0.327² + 0.012²), which is rounded to 0.33 eV.

Against the pure elements, E_f = 48.999 + (−55.900) − (−9.865) = 2.96 ± 0.33 eV. It becomes 2.96 + (0.26) − (0.26) = 2.96 eV when fixed by the rival phases.

#### The C-on-O antisite, on site O12

##### Charge 0

VASP printed this energy after each step of the relaxation, in eV, and then these last iterations.

```
   1 F= -.17520087E+04 E0= -.17519826E+04  d E =-.522118E-01
   1 F= -.17520933E+04 E0= -.17520797E+04  d E =-.175209E+04
   2 F= -.17522956E+04 E0= -.17522773E+04  d E =-.175230E+04
   3 F= -.17522573E+04 E0= -.17522345E+04  d E =-.175226E+04
   4 F= -.17523987E+04 E0= -.17523783E+04  d E =-.175240E+04
   5 F= -.17523894E+04 E0= -.17523697E+04  d E =-.175239E+04
   6 F= -.17524488E+04 E0= -.17524281E+04  d E =-.175245E+04
   7 F= -.17524484E+04 E0= -.17524286E+04  d E =-.175245E+04
   8 F= -.17524822E+04 E0= -.17524637E+04  d E =-.175248E+04
   9 F= -.17524719E+04 E0= -.17524540E+04  d E =-.175247E+04
  10 F= -.17524999E+04 E0= -.17524822E+04  d E =-.175250E+04
  11 F= -.17524927E+04 E0= -.17524749E+04  d E =-.175249E+04
  12 F= -.17525079E+04 E0= -.17524902E+04  d E =-.175251E+04
  13 F= -.17525038E+04 E0= -.17524857E+04  d E =-.175250E+04
  14 F= -.17525112E+04 E0= -.17524933E+04  d E =-.175251E+04
  15 F= -.17525086E+04 E0= -.17524909E+04  d E =-.175251E+04
  16 F= -.17525137E+04 E0= -.17524957E+04  d E =-.175251E+04
  17 F= -.17525107E+04 E0= -.17524925E+04  d E =-.175251E+04
  18 F= -.17525146E+04 E0= -.17524965E+04  d E =-.175251E+04
  19 F= -.17525127E+04 E0= -.17524948E+04  d E =-.175251E+04
  20 F= -.17525151E+04 E0= -.17524971E+04  d E =-.175252E+04
  21 F= -.17525112E+04 E0= -.17524930E+04  d E =-.175251E+04
   1 F= -.17525155E+04 E0= -.17524974E+04  d E =-.361642E-01

       N       E                     dE             d eps       ncg     rms          rms(c)
...
DAV:   3    -0.175250193041E+04    0.12084E-01   -0.51225E-01 11824   0.274E+00    0.118E+00
DAV:   4    -0.175251424011E+04   -0.12310E-01   -0.14810E-01  9104   0.197E+00    0.532E-01
DAV:   5    -0.175251538766E+04   -0.11475E-02   -0.34424E-02 10400   0.725E-01    0.201E-01
DAV:   6    -0.175251567475E+04   -0.28709E-03   -0.11831E-02  8944   0.398E-01    0.157E-01
DAV:   7    -0.175251553529E+04    0.13946E-03   -0.24603E-03  9200   0.145E-01    0.114E-01
DAV:   8    -0.175251550032E+04    0.34967E-04   -0.14547E-03  6608   0.102E-01
   1 F= -.17525155E+04 E0= -.17524974E+04  d E =-.361642E-01

  free  energy   TOTEN  =     -1752.51550032 eV
  energy  without entropy=    -1752.47933608  energy(sigma->0) =    -1752.49741820
```

It started from PET-MAD's structure, slightly shaken. In 23 steps F fell by 0.51 eV, E0 ended at −1752.4974 eV, and the largest force ended at 0.034 eV/Å. The relaxation and the second sampling of k took 373 min of wall time on 16 CPU cores.

Its atoms are C 1 to 9, O 10 to 40, Sn 41 to 80 and Pb 81 to 88. These are the relaxed atoms nearest to the defect, and any others that moved far.

| Atom | From the defect (Å) | Offset x, y, z (Å) | Moved (Å) |
|---|---|---|---|
| C5 (the defect's) | 0.00 | 0.00 0.00 0.00 | 0.24 |
| C1 | 1.40 | 0.22 −0.44 −1.32 | 0.10 |
| Sn54 | 2.28 | −0.04 2.13 −0.80 | 0.37 |
| O15 | 2.32 | 0.75 0.49 −2.15 | 0.07 |
| Pb84 | 2.34 | −1.77 −0.73 1.34 | 0.36 |
| Pb82 | 2.39 | 1.64 −0.33 1.71 | 0.90 |
| O11 | 2.44 | −0.08 −1.58 −1.86 | 0.14 |
| O23 | 3.09 | −1.94 1.69 −1.70 | 0.10 |
| O16 | 3.37 | −2.26 −2.50 −0.16 | 0.13 |
| Sn44 | 3.39 | −0.41 −3.32 −0.57 | 0.10 |
| O35 | 3.72 | 3.54 −0.22 −1.12 | 0.10 |
| Sn55 | 3.88 | −3.47 1.70 −0.33 | 0.09 |
| Sn57 | 3.92 | 0.02 1.77 3.50 | 0.14 |
| Sn48 | 4.15 | 0.11 −2.51 3.31 | 0.23 |
| O25 | 4.65 | −0.28 2.98 −3.57 | 0.40 |
| Sn66 | 5.80 | 3.28 −3.22 3.53 | 0.31 |

These pairs are much closer than any of their kind in the perfect crystal: C–C at 1.40 Å.

E_defect − E_perfect = −1752.4974 − (−1753.2838) = 0.786 eV.

With the second sampling of k the same atoms gave this.

```
   1 F= -.17526509E+04 E0= -.17526356E+04  d E =-.305998E-01
```

There the difference is −1752.6356 − (−1753.6840) = 1.048 eV, which is the one used, as that mesh is denser. The error bar is √(0.262² + 0.006²), which is rounded to 0.26 eV.

Against the pure elements, E_f = 1.048 − (−9.865) + (−5.676) = 5.24 ± 0.26 eV. It becomes 5.24 − (0.26) + (−2.73) = 2.25 eV when fixed by the rival phases.

#### The O vacancy, on site O7

##### Charge 0

VASP printed this energy after each step of the relaxation, in eV, and then these last iterations.

```
   1 F= -.17436807E+04 E0= -.17436433E+04  d E =-.747283E-01
   1 F= -.17437042E+04 E0= -.17436754E+04  d E =-.174370E+04
   2 F= -.17438856E+04 E0= -.17438562E+04  d E =-.174389E+04
   3 F= -.17438285E+04 E0= -.17437949E+04  d E =-.174383E+04
   4 F= -.17439560E+04 E0= -.17439278E+04  d E =-.174396E+04
   5 F= -.17439671E+04 E0= -.17439392E+04  d E =-.174397E+04
   6 F= -.17439980E+04 E0= -.17439709E+04  d E =-.174400E+04
   7 F= -.17440164E+04 E0= -.17439904E+04  d E =-.174402E+04
   8 F= -.17440500E+04 E0= -.17440262E+04  d E =-.174405E+04
   9 F= -.17440607E+04 E0= -.17440391E+04  d E =-.174406E+04
  10 F= -.17440815E+04 E0= -.17440598E+04  d E =-.174408E+04
  11 F= -.17440867E+04 E0= -.17440650E+04  d E =-.174409E+04
  12 F= -.17440986E+04 E0= -.17440769E+04  d E =-.174410E+04
  13 F= -.17440954E+04 E0= -.17440741E+04  d E =-.174410E+04
  14 F= -.17441121E+04 E0= -.17440914E+04  d E =-.174411E+04
  15 F= -.17441090E+04 E0= -.17440886E+04  d E =-.174411E+04
  16 F= -.17441209E+04 E0= -.17441010E+04  d E =-.174412E+04
  17 F= -.17441053E+04 E0= -.17440863E+04  d E =-.174411E+04
  18 F= -.17441271E+04 E0= -.17441078E+04  d E =-.174413E+04
  19 F= -.17441187E+04 E0= -.17440990E+04  d E =-.174412E+04
  20 F= -.17441304E+04 E0= -.17441109E+04  d E =-.174413E+04
  21 F= -.17441230E+04 E0= -.17441041E+04  d E =-.174412E+04
  22 F= -.17441327E+04 E0= -.17441135E+04  d E =-.174413E+04
  23 F= -.17441285E+04 E0= -.17441092E+04  d E =-.174413E+04
  24 F= -.17441329E+04 E0= -.17441136E+04  d E =-.174413E+04
  25 F= -.17441312E+04 E0= -.17441122E+04  d E =-.174413E+04
   1 F= -.17441330E+04 E0= -.17441141E+04  d E =-.376937E-01

       N       E                     dE             d eps       ncg     rms          rms(c)
...
DAV:   2    -0.174413513252E+04    0.18471E+00   -0.10647E+00 10048   0.418E+00    0.261E+00
DAV:   3    -0.174412457802E+04    0.10554E-01   -0.41638E-01 11944   0.229E+00    0.106E+00
DAV:   4    -0.174413265253E+04   -0.80745E-02   -0.11830E-01 10176   0.168E+00    0.456E-01
DAV:   5    -0.174413290617E+04   -0.25365E-03   -0.24581E-02 10288   0.541E-01    0.176E-01
DAV:   6    -0.174413313933E+04   -0.23316E-03   -0.70433E-03  9568   0.290E-01    0.127E-01
DAV:   7    -0.174413299416E+04    0.14517E-03   -0.12931E-03  8240   0.105E-01
   1 F= -.17441330E+04 E0= -.17441141E+04  d E =-.376937E-01

  free  energy   TOTEN  =     -1744.13299416 eV
  energy  without entropy=    -1744.09530042  energy(sigma->0) =    -1744.11414729
```

It started from PET-MAD's structure, slightly shaken. In 27 steps F fell by 0.45 eV, E0 ended at −1744.1142 eV, and the largest force ended at 0.042 eV/Å. The relaxation and the second sampling of k took 348 min of wall time on 16 CPU cores.

Its atoms are C 1 to 8, O 9 to 39, Sn 40 to 79 and Pb 80 to 87. These are the relaxed atoms nearest to the defect, and any others that moved far.

| Atom | From the defect (Å) | Offset x, y, z (Å) | Moved (Å) |
|---|---|---|---|
| Sn42 | 1.48 | −1.45 −0.28 −0.12 | 0.56 |
| Sn43 | 1.75 | 1.55 −0.72 −0.36 | 0.31 |
| O18 | 2.88 | −1.59 2.17 −1.01 | 0.23 |
| O10 | 2.89 | 2.00 0.80 −1.92 | 0.29 |
| O12 | 2.94 | −1.52 −2.36 −0.88 | 0.06 |
| Pb83 | 3.00 | 0.45 1.94 2.24 | 0.52 |
| O16 | 3.01 | −1.93 0.41 −2.27 | 0.11 |
| O19 | 3.09 | 2.17 2.20 −0.17 | 0.12 |
| O11 | 3.17 | 1.22 −1.92 −2.21 | 0.09 |
| C4 | 3.26 | −1.70 1.69 −2.21 | 0.10 |
| C1 | 3.35 | 2.36 1.93 −1.39 | 0.14 |
| Sn50 | 3.53 | 0.50 −2.53 2.40 | 0.05 |
| Pb85 | 4.03 | −3.19 1.35 2.07 | 0.48 |
| Sn45 | 4.04 | −1.59 −0.82 3.62 | 0.14 |
| Sn59 | 5.51 | −1.50 3.74 3.76 | 0.31 |
| Pb80 | 7.17 | 2.01 −0.92 6.82 | 0.34 |

E_defect − E_perfect = −1744.1142 − (−1753.2838) = 9.170 eV.

With the second sampling of k the same atoms gave this.

```
   1 F= -.17444915E+04 E0= -.17444651E+04  d E =-.527594E-01
```

There the difference is −1744.4651 − (−1753.6840) = 9.219 eV, which is the one used, as that mesh is denser. The error bar is √(0.049² + 0.006²), which is rounded to 0.05 eV.

Against the pure elements, E_f = 9.219 + (−5.676) = 3.54 ± 0.05 eV. It becomes 3.54 + (−2.73) = 0.82 eV when fixed by the rival phases.

#### The O interstitial, from void 8

##### Charge 0

VASP printed this energy after each step of the relaxation, in eV, and then these last iterations.

```
   1 F= -.17607901E+04 E0= -.17607493E+04  d E =-.814859E-01
   1 F= -.17608985E+04 E0= -.17608683E+04  d E =-.176090E+04
   2 F= -.17610455E+04 E0= -.17610185E+04  d E =-.176105E+04
   3 F= -.17610651E+04 E0= -.17610368E+04  d E =-.176107E+04
   4 F= -.17611501E+04 E0= -.17611221E+04  d E =-.176115E+04
   5 F= -.17611611E+04 E0= -.17611396E+04  d E =-.176116E+04
   6 F= -.17611950E+04 E0= -.17611732E+04  d E =-.176120E+04
   7 F= -.17611999E+04 E0= -.17611775E+04  d E =-.176120E+04
   8 F= -.17612238E+04 E0= -.17612030E+04  d E =-.176122E+04
   9 F= -.17612252E+04 E0= -.17612075E+04  d E =-.176123E+04
  10 F= -.17612437E+04 E0= -.17612255E+04  d E =-.176124E+04
  11 F= -.17612408E+04 E0= -.17612226E+04  d E =-.176124E+04
  12 F= -.17612603E+04 E0= -.17612419E+04  d E =-.176126E+04
   1 F= -.17612604E+04 E0= -.17612419E+04  d E =-.368607E-01
   1 F= -.17612604E+04 E0= -.17612419E+04  d E =-.368613E-01
   1 F= -.17612399E+04 E0= -.17612228E+04  d E =-.176124E+04
   2 F= -.17612693E+04 E0= -.17612510E+04  d E =-.176127E+04
   3 F= -.17612716E+04 E0= -.17612534E+04  d E =-.176127E+04
   4 F= -.17612763E+04 E0= -.17612579E+04  d E =-.176128E+04
   5 F= -.17612805E+04 E0= -.17612614E+04  d E =-.176128E+04
   6 F= -.17612779E+04 E0= -.17612571E+04  d E =-.176128E+04
   7 F= -.17612867E+04 E0= -.17612668E+04  d E =-.176129E+04
   8 F= -.17612840E+04 E0= -.17612647E+04  d E =-.176128E+04
   9 F= -.17612841E+04 E0= -.17612649E+04  d E =-.176128E+04
  10 F= -.17612864E+04 E0= -.17612668E+04  d E =-.176129E+04
  11 F= -.17612871E+04 E0= -.17612671E+04  d E =-.176129E+04
  12 F= -.17612887E+04 E0= -.17612689E+04  d E =-.176129E+04
  13 F= -.17612902E+04 E0= -.17612704E+04  d E =-.176129E+04
  14 F= -.17612898E+04 E0= -.17612703E+04  d E =-.176129E+04
   1 F= -.17612912E+04 E0= -.17612715E+04  d E =-.393455E-01

       N       E                     dE             d eps       ncg     rms          rms(c)
...
DAV:   3    -0.176128602799E+04    0.12507E-01   -0.22969E-01 12176   0.169E+00    0.714E-01
DAV:   4    -0.176129168702E+04   -0.56590E-02   -0.79069E-02  9108   0.115E+00    0.379E-01
DAV:   5    -0.176129124424E+04    0.44277E-03   -0.17019E-02 10520   0.470E-01    0.139E-01
DAV:   6    -0.176129137023E+04   -0.12599E-03   -0.56232E-03  8280   0.236E-01    0.126E-01
DAV:   7    -0.176129117255E+04    0.19768E-03   -0.14585E-03  8376   0.962E-02    0.590E-02
DAV:   8    -0.176129117355E+04   -0.99128E-06   -0.67683E-04  6008   0.606E-02
   1 F= -.17612912E+04 E0= -.17612715E+04  d E =-.393455E-01

  free  energy   TOTEN  =     -1761.29117355 eV
  energy  without entropy=    -1761.25182805  energy(sigma->0) =    -1761.27150080
```

It started from PET-MAD's structure, slightly shaken. In 30 steps F fell by 0.50 eV, E0 ended at −1761.2715 eV, and the largest force ended at 0.052 eV/Å. The last 16 of those steps, a run of their own, and the second sampling of k took 188 min of wall time on 16 CPU cores.

Its atoms are C 1 to 8, O 9 to 41, Sn 42 to 81 and Pb 82 to 89. These are the relaxed atoms nearest to the defect, and any others that moved far.

| Atom | From the defect (Å) | Offset x, y, z (Å) | Moved (Å) |
|---|---|---|---|
| O41 (the defect's) | 0.00 | 0.00 0.00 0.00 |  |
| Sn49 | 2.09 | 0.06 1.68 1.25 | 0.49 |
| Sn52 | 2.14 | −1.76 −1.21 −0.22 | 0.31 |
| Sn50 | 2.18 | 1.74 −1.29 −0.25 | 0.68 |
| Sn45 | 3.07 | −0.31 0.62 −2.99 | 0.08 |
| O15 | 3.52 | −2.10 1.44 −2.43 | 0.14 |
| Sn78 | 3.54 | −0.01 −3.40 1.00 | 0.13 |
| Sn77 | 3.64 | −1.68 −1.50 2.86 | 0.14 |
| Sn68 | 3.65 | 1.80 −1.37 2.87 | 0.22 |
| Pb85 | 3.72 | −1.72 3.23 −0.69 | 0.06 |
| Sn67 | 3.83 | 3.60 0.59 1.19 | 0.13 |
| Pb83 | 3.84 | 2.26 3.11 −0.17 | 0.12 |
| Sn47 | 3.92 | −3.72 0.59 1.09 | 0.10 |
| Pb82 | 4.22 | −0.01 0.75 4.15 | 0.14 |
| Sn59 | 4.80 | −2.08 3.30 2.79 | 0.50 |

E_defect − E_perfect = −1761.2715 − (−1753.2838) = −7.988 eV.

With the second sampling of k the same atoms gave this.

```
   1 F= -.17615716E+04 E0= -.17615434E+04  d E =-.563996E-01
```

There the difference is −1761.5434 − (−1753.6840) = −7.859 eV, which is the one used, as that mesh is denser. The error bar is √(0.128² + 0.003²), which is rounded to 0.13 eV.

Against the pure elements, E_f = −7.859 − (−5.676) = −2.18 ± 0.13 eV. It becomes −2.18 − (−2.73) = 0.54 eV when fixed by the rival phases.

#### The O-on-C antisite, on site C1

##### Charge 0

VASP printed this energy after each step of the relaxation, in eV, and then these last iterations.

```
   1 F= -.17468324E+04 E0= -.17468028E+04  d E =-.590526E-01
   1 F= -.17472524E+04 E0= -.17472286E+04  d E =-.174725E+04
   2 F= -.17476302E+04 E0= -.17476076E+04  d E =-.174763E+04
   3 F= -.17476244E+04 E0= -.17476029E+04  d E =-.174762E+04
   4 F= -.17478351E+04 E0= -.17478109E+04  d E =-.174784E+04
   5 F= -.17477774E+04 E0= -.17477566E+04  d E =-.174778E+04
   6 F= -.17479919E+04 E0= -.17479709E+04  d E =-.174799E+04
   7 F= -.17480359E+04 E0= -.17480176E+04  d E =-.174804E+04
   8 F= -.17480790E+04 E0= -.17480603E+04  d E =-.174808E+04
   9 F= -.17480880E+04 E0= -.17480702E+04  d E =-.174809E+04
  10 F= -.17481225E+04 E0= -.17481047E+04  d E =-.174812E+04
   1 F= -.17481225E+04 E0= -.17481047E+04  d E =-.355604E-01
   1 F= -.17481225E+04 E0= -.17481047E+04  d E =-.355688E-01
   1 F= -.17480333E+04 E0= -.17480157E+04  d E =-.174803E+04
   2 F= -.17481436E+04 E0= -.17481260E+04  d E =-.174814E+04
   3 F= -.17481375E+04 E0= -.17481203E+04  d E =-.174814E+04
   4 F= -.17481629E+04 E0= -.17481456E+04  d E =-.174816E+04
   5 F= -.17481580E+04 E0= -.17481410E+04  d E =-.174816E+04
   6 F= -.17481823E+04 E0= -.17481656E+04  d E =-.174818E+04
   7 F= -.17481830E+04 E0= -.17481665E+04  d E =-.174818E+04
   8 F= -.17481998E+04 E0= -.17481837E+04  d E =-.174820E+04
   9 F= -.17481919E+04 E0= -.17481760E+04  d E =-.174819E+04
  10 F= -.17482039E+04 E0= -.17481880E+04  d E =-.174820E+04
  11 F= -.17482089E+04 E0= -.17481924E+04  d E =-.174821E+04
  12 F= -.17482175E+04 E0= -.17482010E+04  d E =-.174822E+04
  13 F= -.17482201E+04 E0= -.17482037E+04  d E =-.174822E+04
  14 F= -.17482264E+04 E0= -.17482095E+04  d E =-.174823E+04
  15 F= -.17482285E+04 E0= -.17482104E+04  d E =-.174823E+04
  16 F= -.17482379E+04 E0= -.17482192E+04  d E =-.174824E+04
  17 F= -.17482365E+04 E0= -.17482171E+04  d E =-.174824E+04
  18 F= -.17482478E+04 E0= -.17482287E+04  d E =-.174825E+04
  19 F= -.17482510E+04 E0= -.17482321E+04  d E =-.174825E+04
   1 F= -.17482510E+04 E0= -.17482322E+04  d E =-.377156E-01
   1 F= -.17482510E+04 E0= -.17482321E+04  d E =-.377180E-01
   1 F= -.17482460E+04 E0= -.17482270E+04  d E =-.174825E+04
   2 F= -.17482586E+04 E0= -.17482396E+04  d E =-.174826E+04
   3 F= -.17482582E+04 E0= -.17482398E+04  d E =-.174826E+04
   4 F= -.17482636E+04 E0= -.17482454E+04  d E =-.174826E+04
   5 F= -.17482649E+04 E0= -.17482468E+04  d E =-.174826E+04
   6 F= -.17482684E+04 E0= -.17482509E+04  d E =-.174827E+04
   7 F= -.17482666E+04 E0= -.17482510E+04  d E =-.174827E+04
   8 F= -.17482705E+04 E0= -.17482549E+04  d E =-.174827E+04
   9 F= -.17482587E+04 E0= -.17482428E+04  d E =-.174826E+04
  10 F= -.17482723E+04 E0= -.17482565E+04  d E =-.174827E+04
  11 F= -.17482534E+04 E0= -.17482352E+04  d E =-.174825E+04
  12 F= -.17482825E+04 E0= -.17482654E+04  d E =-.174828E+04
  13 F= -.17482463E+04 E0= -.17482306E+04  d E =-.174825E+04
  14 F= -.17482908E+04 E0= -.17482746E+04  d E =-.174829E+04
  15 F= -.17482926E+04 E0= -.17482764E+04  d E =-.174829E+04
  16 F= -.17482963E+04 E0= -.17482801E+04  d E =-.174830E+04
  17 F= -.17482989E+04 E0= -.17482823E+04  d E =-.174830E+04
  18 F= -.17483020E+04 E0= -.17482854E+04  d E =-.174830E+04
  19 F= -.17483044E+04 E0= -.17482878E+04  d E =-.174830E+04
  20 F= -.17483064E+04 E0= -.17482901E+04  d E =-.174831E+04
  21 F= -.17483076E+04 E0= -.17482916E+04  d E =-.174831E+04
  22 F= -.17483076E+04 E0= -.17482916E+04  d E =-.174831E+04
  23 F= -.17483082E+04 E0= -.17482923E+04  d E =-.174831E+04
  24 F= -.17483095E+04 E0= -.17482935E+04  d E =-.174831E+04
   1 F= -.17483105E+04 E0= -.17482946E+04  d E =-.317345E-01

       N       E                     dE             d eps       ncg     rms          rms(c)
...
DAV:   4    -0.174831214005E+04   -0.12760E-01   -0.15639E-01  9270   0.137E+00    0.545E-01
DAV:   5    -0.174831080657E+04    0.13335E-02   -0.33211E-02 10785   0.708E-01    0.213E-01
DAV:   6    -0.174831104382E+04   -0.23725E-03   -0.13465E-02  9375   0.346E-01    0.220E-01
DAV:   7    -0.174831043252E+04    0.61129E-03   -0.28064E-03 10290   0.137E-01    0.117E-01
DAV:   8    -0.174831038834E+04    0.44177E-04   -0.24666E-03  7305   0.104E-01    0.423E-02
DAV:   9    -0.174831045160E+04   -0.63259E-04   -0.39610E-04  5550   0.594E-02
   1 F= -.17483105E+04 E0= -.17482946E+04  d E =-.317345E-01

  free  energy   TOTEN  =     -1748.31045160 eV
  energy  without entropy=    -1748.27871711  energy(sigma->0) =    -1748.29458436
```

It started from PET-MAD's structure, slightly shaken. In 59 steps F fell by 1.48 eV, E0 ended at −1748.2946 eV, and the largest force ended at 0.114 eV/Å. The last 26 of those steps, a run of their own, and the second sampling of k took 90 min of wall time on 60 CPU cores.

Its atoms are C 1 to 7, O 8 to 40, Sn 41 to 80 and Pb 81 to 88. These are the relaxed atoms nearest to the defect, and any others that moved far.

| Atom | From the defect (Å) | Offset x, y, z (Å) | Moved (Å) |
|---|---|---|---|
| O8 (the defect's) | 0.00 | 0.00 0.00 0.00 | 1.78 |
| O20 | 1.49 | −0.69 1.31 0.22 | 0.55 |
| Sn44 | 2.16 | −1.17 −1.51 −1.01 | 0.66 |
| Pb82 | 2.58 | 1.45 0.71 2.01 | 0.40 |
| O15 | 2.95 | −2.80 −0.91 0.17 | 0.34 |
| Pb84 | 3.01 | −2.34 0.73 1.75 | 0.18 |
| O14 | 3.09 | 0.73 1.94 −2.28 | 0.43 |
| O10 | 3.22 | −1.86 −0.48 −2.59 | 1.67 |
| Sn63 | 3.23 | 2.96 −1.30 −0.21 | 0.19 |
| Sn54 | 3.25 | −0.16 3.09 −0.98 | 0.78 |
| Sn48 | 3.74 | −0.47 −1.08 3.55 | 0.19 |
| O33 | 3.83 | 3.06 −0.50 −2.25 | 0.32 |
| O35 | 3.83 | 3.44 1.31 −1.05 | 0.43 |
| O22 | 3.95 | 1.81 −2.81 −2.11 | 0.36 |
| C7 | 4.08 | 3.33 0.79 −2.22 | 0.32 |
| O24 | 4.35 | 0.86 −0.04 −4.26 | 0.41 |
| Sn53 | 4.58 | −1.19 −0.29 −4.41 | 0.43 |
| Sn41 | 4.85 | 0.99 2.14 −4.24 | 0.43 |
| Sn72 | 4.93 | 2.12 −1.68 −4.12 | 0.39 |
| O28 | 4.94 | 3.55 −3.34 −0.83 | 0.35 |
| O13 | 4.95 | 0.00 −2.46 −4.29 | 0.36 |
| Sn75 | 5.20 | 3.93 3.37 −0.47 | 0.31 |
| C1 | 5.32 | −0.64 −3.54 −3.92 | 0.63 |
| O9 | 5.62 | 0.02 −4.51 −3.36 | 0.60 |

These pairs are much closer than any of their kind in the perfect crystal: O–O at 1.49 Å.

E_defect − E_perfect = −1748.2946 − (−1753.2838) = 4.989 eV.

With the second sampling of k the same atoms gave this.

```
   1 F= -.17484097E+04 E0= -.17483973E+04  d E =-.249672E-01
```

There the difference is −1748.3973 − (−1753.6840) = 5.287 eV, which is the one used, as that mesh is denser. The error bar is √(0.298² + 0.003²), which is rounded to 0.30 eV.

Against the pure elements, E_f = 5.287 + (−9.865) − (−5.676) = 1.10 ± 0.30 eV. It becomes 1.10 + (0.26) − (−2.73) = 4.09 eV when fixed by the rival phases.

### All the formation energies

| Defect | fixed by the rival phases (eV) | Error bar (eV) |
|---|---|---|
| Sn vacancy | 0.45 | 0.22 |
| Sn interstitial | 0.68 | 0.13 |
| Sn-on-Pb antisite | 0.16 | 0.01 |
| Sn-on-C antisite | −0.37 | 0.29 |
| Pb vacancy | 0.66 | 0.30 |
| Pb interstitial | 0.52 | 0.14 |
| Pb-on-Sn antisite | −0.21 | 0.01 |
| Pb-on-C antisite | 0.04 | 0.31 |
| C vacancy | 0.85 | 0.44 |
| C interstitial | 2.80 | 0.33 |
| C-on-Sn antisite | 2.44 | 0.08 |
| C-on-Pb antisite | 2.96 | 0.33 |
| C-on-O antisite | 2.25 | 0.26 |
| O vacancy | 0.82 | 0.05 |
| O interstitial | 0.54 | 0.13 |
| O-on-C antisite | 4.09 | 0.30 |

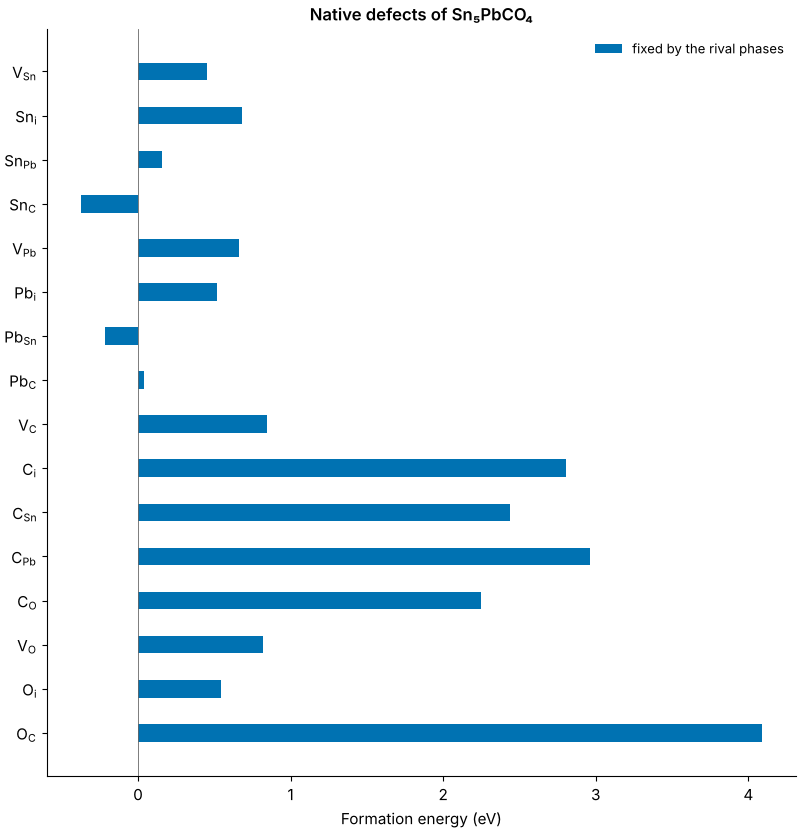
Each defect's formation energy at the chemical potentials that the neighbouring phases fix. V is a vacancy. A subscript i marks an interstitial. A pair of elements is an atom of the first on a site of the second.

### Disorder that keeps the composition

A set of defects that keeps the composition has an energy that depends on no chemical potential. Its members are far apart. In its error bar their changes with k add with their signs.

| Set | Defects | Their E_f against the pure elements (eV) | Sum (eV) | For each defect (eV) |
|---|---|---|---|---|
| Sn–Pb exchange | Sn-on-Pb antisite, Pb-on-Sn antisite | (0.16) + (−0.21) | −0.06 ± 0.01 | −0.03 |
| Sn Frenkel pair | Sn vacancy, Sn interstitial | (0.19) + (0.94) | 1.13 ± 0.36 | 0.57 |
| Pb Frenkel pair | Pb vacancy, Pb interstitial | (0.40) + (0.78) | 1.18 ± 0.44 | 0.59 |
| Schottky set | C vacancy, 4 × O vacancy, Pb vacancy, 5 × Sn vacancy | (0.58) + 4 × (3.54) + (0.40) + 5 × (0.19), with 11 atoms returned to the crystal at −0.823 each | 7.04 ± 2.03 | 0.64 |
| O Frenkel pair | O vacancy, O interstitial | (3.54) + (−2.18) | 1.36 ± 0.18 | 0.68 |
| Sn–C exchange | Sn-on-C antisite, C-on-Sn antisite | (−0.37) + (2.44) | 2.07 ± 0.37 | 1.03 |
| Pb–C exchange | Pb-on-C antisite, C-on-Pb antisite | (0.04) + (2.96) | 3.00 ± 0.64 | 1.50 |
| C Frenkel pair | C vacancy, C interstitial | (0.58) + (3.07) | 3.65 ± 0.78 | 1.82 |
| C–O exchange | C-on-O antisite, O-on-C antisite | (5.24) + (1.10) | 6.34 ± 0.56 | 3.17 |

### Limits

The supercell has 88 atoms, and no larger one was tried. Each kind was calculated on one site, from one start. Clusters and impurities are left out, so the cheapest defect is only that among defects of single atoms. The crystal has covalent C–O bonds, so a defect of a whole bonded group, which wasn't tried, could be cheaper. In 2 of the states that count the energy had nearly stopped falling, but a force of over 0.1 eV/Å was left. The error bars cover the k-points, and the unfinished relaxation, and leave out the cell's size, the functional and any lower minimum that no start found.
